# Simulated properties of Rb3SrCaCdCl9, polymorph S891

The nominal charges in Rb3SrCaCdCl9 are Rb +1, Sr +2, Ca +2, Cd +2 and Cl -1. A structure search gave the polymorphs and their orderings their names. “The learned potential” is the interatomic potential of that search. These logs supplement a report on the compound, whose other calculations supply the inputs that aren't derived here.

S891, an ordered state, as relaxed in r²SCAN+rVV10 with no U, in fractional coordinates:
P1; a 9.775, b 12.194, c 15.876, α 100.4, β 96.8, γ 111.0
Rb 0.708 0.051 0.823
Rb 0.994 0.834 0.676
Rb 0.162 0.823 0.321
Rb 0.450 0.615 0.178
Rb 0.056 0.395 0.824
Rb 0.334 0.174 0.677
Rb 0.504 0.162 0.324
Rb 0.780 0.940 0.177
Rb 0.378 0.715 0.822
Rb 0.668 0.508 0.678
Rb 0.837 0.498 0.324
Rb 0.127 0.284 0.177
Sr 0.194 0.123 0.937
Sr 0.743 0.162 0.563
Sr 0.099 0.177 0.437
Sr 0.646 0.214 0.060
Ca 0.395 0.821 0.557
Ca 0.753 0.833 0.443
Ca 0.291 0.875 0.059
Ca 0.857 0.783 0.944
Cd 0.970 0.545 0.054
Cd 0.542 0.459 0.945
Cd 0.077 0.498 0.554
Cd 0.434 0.509 0.445
Cl 0.378 0.604 0.600
Cl 0.603 0.692 0.006
Cl 0.098 0.690 0.494
Cl 0.443 0.717 0.398
Cl 0.048 0.971 0.513
Cl 0.135 0.070 0.277
Cl 0.011 0.784 0.102
Cl 0.099 0.551 0.203
Cl 0.491 0.219 0.895
Cl 0.538 0.958 0.988
Cl 0.723 0.780 0.789
Cl 0.362 0.920 0.712
Cl 0.702 0.930 0.603
Cl 0.931 0.026 0.010
Cl 0.427 0.020 0.492
Cl 0.773 0.045 0.394
Cl 0.414 0.316 0.506
Cl 0.468 0.417 0.296
Cl 0.351 0.122 0.105
Cl 0.437 0.885 0.212
Cl 0.814 0.540 0.901
Cl 0.912 0.312 0.992
Cl 0.044 0.115 0.775
Cl 0.701 0.264 0.723
Cl 0.070 0.296 0.606
Cl 0.301 0.378 0.012
Cl 0.795 0.366 0.487
Cl 0.137 0.410 0.399
Cl 0.718 0.635 0.508
Cl 0.797 0.743 0.290
Cl 0.700 0.471 0.100
Cl 0.792 0.220 0.224
Cl 0.134 0.865 0.897
Cl 0.215 0.634 0.993
Cl 0.405 0.448 0.797
Cl 0.036 0.584 0.702
Rb has 9 Cl at 3.27–3.78 Å; Sr has 6 Cl at 2.76–2.95 Å; Ca has 6 Cl at 2.63–2.80 Å; Cd has 6 Cl at 2.52–2.75 Å.
By those neighbours, the Rb polyhedra share corners, edges and faces with one another and form a three-dimensional network; the Sr polyhedra share edges with one another and form isolated groups; the Ca polyhedra share edges with one another and form isolated groups; the Cd polyhedra share edges with one another and form isolated groups. All the bonds between cations and anions together form a three-dimensional network.

A calculation below may use another cell or other axes, or relax the structure again.

## Thermal expansion and heat capacity of polymorph S891

The phonons here are calculated in the learned interatomic potential that was used for the structure search.

A harmonic crystal doesn't expand. A real one does because its frequencies change with strain, so that straining it can lower the phonons' free energy at the cost of some elastic energy. Two routes are taken. The first expands to first order about the static structure, which gives every direction. The second finds the least of the free energy over several volumes, which also gives the bulk modulus against temperature, but it keeps the static shape of the cell at each volume. Neither includes the change of frequency that the phonons' own amplitudes bring.

### Polymorph S891

The structure (P1, 60 atoms) was taken from DFT and relaxed again in the learned potential, since phonons need a structure at rest in the forces that are used. Its volume went from 28.387 to 28.172 Å³ per atom, a change of −0.8%, and the furthest that an atom moved within the cell was 0.049 Å. The conventional cell is then a = 9.747, b = 12.144 and c = 15.860 Å, with α = 100.3°, β = 96.8° and γ = 111.0°.

The force constants come from moving each of the 60 atoms of the primitive cell by ±0.02 Å along three axes, in a supercell of 240 atoms whose shortest repeat is 18.2 Å. On a mesh of 8×6×4 wave vectors, which avoids Γ, the frequencies reach 8.75 THz and average 3.92 THz. The lowest is 0.09 THz, so none is imaginary.

The mesh's modes are spread as follows, per atom of the crystal. Each mode is divided among the elements by their shares of its kinetic energy.

| Frequency (THz) | All | Cl | Ca | Rb | Sr | Cd |
| --- | --- | --- | --- | --- | --- | --- |
| 0.00 to 0.29 | 0.0021 | 0.0008 | 0.0001 | 0.0007 | 0.0002 | 0.0003 |
| 0.29 to 0.58 | 0.0142 | 0.0051 | 0.0006 | 0.0048 | 0.0018 | 0.0019 |
| 0.58 to 0.87 | 0.0363 | 0.0125 | 0.0012 | 0.0122 | 0.0056 | 0.0047 |
| 0.87 to 1.17 | 0.0682 | 0.0235 | 0.0024 | 0.0208 | 0.0106 | 0.0109 |
| 1.17 to 1.46 | 0.1033 | 0.0315 | 0.0028 | 0.0371 | 0.0133 | 0.0187 |
| 1.46 to 1.75 | 0.1950 | 0.0472 | 0.0051 | 0.1020 | 0.0161 | 0.0245 |
| 1.75 to 2.04 | 0.2160 | 0.0438 | 0.0059 | 0.1288 | 0.0145 | 0.0230 |
| 2.04 to 2.33 | 0.1974 | 0.0530 | 0.0071 | 0.0974 | 0.0157 | 0.0243 |
| 2.33 to 2.62 | 0.1663 | 0.0560 | 0.0083 | 0.0768 | 0.0115 | 0.0137 |
| 2.62 to 2.92 | 0.1427 | 0.0747 | 0.0088 | 0.0408 | 0.0096 | 0.0088 |
| 2.92 to 3.21 | 0.1259 | 0.0768 | 0.0055 | 0.0188 | 0.0146 | 0.0102 |
| 3.21 to 3.50 | 0.1144 | 0.0893 | 0.0052 | 0.0105 | 0.0049 | 0.0047 |
| 3.50 to 3.79 | 0.1780 | 0.1442 | 0.0075 | 0.0181 | 0.0043 | 0.0038 |
| 3.79 to 4.08 | 0.1885 | 0.1570 | 0.0063 | 0.0184 | 0.0034 | 0.0034 |
| 4.08 to 4.37 | 0.1300 | 0.1122 | 0.0043 | 0.0071 | 0.0029 | 0.0035 |
| 4.37 to 4.66 | 0.0847 | 0.0758 | 0.0022 | 0.0016 | 0.0020 | 0.0031 |
| 4.66 to 4.96 | 0.0899 | 0.0833 | 0.0012 | 0.0005 | 0.0024 | 0.0025 |
| 4.96 to 5.25 | 0.1243 | 0.1137 | 0.0018 | 0.0007 | 0.0041 | 0.0041 |
| 5.25 to 5.54 | 0.1109 | 0.0975 | 0.0016 | 0.0006 | 0.0065 | 0.0047 |
| 5.54 to 5.83 | 0.0648 | 0.0517 | 0.0016 | 0.0003 | 0.0086 | 0.0026 |
| 5.83 to 6.12 | 0.1335 | 0.1147 | 0.0036 | 0.0006 | 0.0101 | 0.0045 |
| 6.12 to 6.41 | 0.1151 | 0.0984 | 0.0032 | 0.0005 | 0.0070 | 0.0061 |
| 6.41 to 6.71 | 0.0783 | 0.0596 | 0.0039 | 0.0002 | 0.0085 | 0.0060 |
| 6.71 to 7.00 | 0.0773 | 0.0467 | 0.0173 | 0.0002 | 0.0116 | 0.0015 |
| 7.00 to 7.29 | 0.0736 | 0.0520 | 0.0122 | 0.0002 | 0.0055 | 0.0038 |
| 7.29 to 7.58 | 0.0505 | 0.0297 | 0.0156 | 0.0001 | 0.0020 | 0.0031 |
| 7.58 to 7.87 | 0.0385 | 0.0181 | 0.0181 | 0.0001 | 0.0013 | 0.0009 |
| 7.87 to 8.16 | 0.0215 | 0.0093 | 0.0111 | 0.0001 | 0.0006 | 0.0004 |
| 8.16 to 8.45 | 0.0318 | 0.0119 | 0.0193 | 0.0001 | 0.0003 | 0.0002 |
| 8.45 to 8.75 | 0.0269 | 0.0102 | 0.0160 | 0.0001 | 0.0003 | 0.0002 |

#### Heat capacity and entropy

With x = hν/kT, a mode adds k·x²eˣ/(eˣ − 1)² to the heat capacity, k[x/(eˣ − 1) − ln(1 − e⁻ˣ)] to the entropy, and hν/2 + kT ln(1 − e⁻ˣ) to the free energy. These are averaged over the mesh, and given per atom. The mean square frequency is 19.25 THz², which corresponds to a Debye temperature of (h/k)·√(5⟨ν²⟩/3) = 272 K.

| T (K) | Free energy (meV) | Energy (meV) | Entropy (k) | Cv (k) | Cv (J/(g K)) |
| --- | --- | --- | --- | --- | --- |
| 0 | 24.31 | 24.31 | 0.0000 | 0.0000 | 0.0000 |
| 30 | 24.07 | 24.88 | 0.3115 | 0.6482 | 0.0991 |
| 40 | 23.71 | 25.58 | 0.5439 | 0.9789 | 0.1497 |
| 50 | 23.13 | 26.56 | 0.7950 | 1.2763 | 0.1952 |
| 75 | 20.73 | 29.96 | 1.4285 | 1.8466 | 0.2824 |
| 100 | 17.01 | 34.36 | 2.0133 | 2.2085 | 0.3377 |
| 125 | 12.10 | 39.38 | 2.5324 | 2.4354 | 0.3724 |
| 150 | 6.14 | 44.80 | 2.9903 | 2.5818 | 0.3948 |
| 200 | −8.46 | 56.32 | 3.7587 | 2.7479 | 0.4202 |
| 250 | −26.04 | 68.36 | 4.3820 | 2.8330 | 0.4332 |
| 300 | −46.07 | 80.69 | 4.9032 | 2.8818 | 0.4407 |
| 350 | −68.18 | 93.17 | 5.3499 | 2.9120 | 0.4453 |
| 400 | −92.09 | 105.76 | 5.7401 | 2.9321 | 0.4484 |
| 450 | −117.59 | 118.43 | 6.0863 | 2.9460 | 0.4505 |
| 500 | −144.49 | 131.15 | 6.3972 | 2.9560 | 0.4520 |
| 600 | −202.01 | 156.68 | 6.9375 | 2.9692 | 0.4541 |
| 700 | −263.82 | 182.30 | 7.3958 | 2.9772 | 0.4553 |
| 800 | −329.31 | 207.98 | 7.7937 | 2.9824 | 0.4561 |
| 900 | −398.01 | 233.70 | 8.1452 | 2.9860 | 0.4566 |
| 1000 | −469.58 | 259.44 | 8.4600 | 2.9886 | 0.4570 |

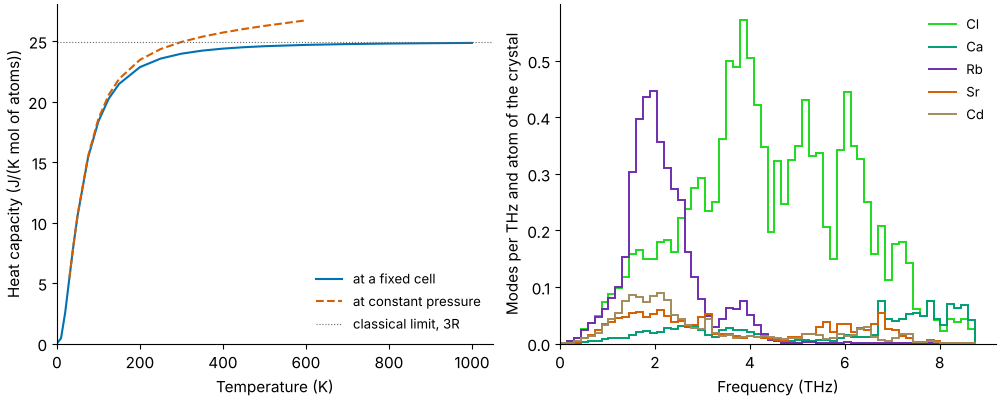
The lattice's heat capacity in S891 (left), and the density of the phonons from which it comes, divided among the elements by their shares of each mode's kinetic energy (right). The curve at constant pressure ends before the strain from warming passes 1.7% in the mean or 3% in one direction.

#### Stiffness

The cell was strained by ±0.6% in each of the six Voigt directions, with shears as engineering strains, and its atoms were relaxed each time. x, y and z are the Cartesian axes in which the conventional cell's unit vectors are a = (1.000, 0.000, 0.000), b = (−0.358, 0.934, 0.000), c = (−0.118, −0.238, 0.964). Stresses are in GPa, and positive in tension.

| Strain | xx | yy | zz | yz | xz | xy | Energy (meV/atom) | Largest shift (Å) |
| --- | --- | --- | --- | --- | --- | --- | --- | --- |
| +xx | 0.212 | 0.074 | 0.090 | 0.000 | 0.000 | 0.054 | 0.116 | 0.016 |
| −xx | −0.229 | −0.079 | −0.095 | 0.000 | 0.000 | −0.056 | 0.122 | 0.015 |
| +yy | 0.074 | 0.289 | 0.087 | −0.001 | 0.000 | −0.006 | 0.156 | 0.012 |
| −yy | −0.079 | −0.301 | −0.092 | 0.001 | 0.000 | 0.008 | 0.160 | 0.012 |
| +zz | 0.091 | 0.087 | 0.165 | 0.001 | −0.001 | −0.003 | 0.089 | 0.026 |
| −zz | −0.094 | −0.091 | −0.183 | −0.001 | 0.001 | 0.003 | 0.097 | 0.021 |
| +yz | −0.001 | −0.002 | −0.001 | 0.067 | 0.007 | 0.000 | 0.038 | 0.008 |
| −yz | 0.000 | 0.000 | −0.002 | −0.067 | −0.007 | 0.000 | 0.038 | 0.008 |
| +xz | −0.001 | 0.000 | −0.003 | 0.007 | 0.053 | 0.000 | 0.031 | 0.008 |
| −xz | 0.000 | 0.000 | −0.001 | −0.007 | −0.053 | 0.000 | 0.031 | 0.007 |
| +xy | 0.054 | −0.008 | −0.003 | 0.000 | 0.000 | 0.077 | 0.043 | 0.006 |
| −xy | −0.055 | 0.006 | 0.002 | 0.000 | 0.000 | −0.077 | 0.043 | 0.006 |

Each column of the stiffness is the difference between two such stresses over 0.012. So C₁₁ = (0.212 − (−0.229))/0.012 = 36.8 GPa. Making the matrix symmetric and giving it the relaxed structure's symmetry changes no entry by more than 0.1 GPa.

| C (GPa) | xx | yy | zz | yz | xz | xy |
| --- | --- | --- | --- | --- | --- | --- |
| xx | 36.8 | 12.8 | 15.4 | 0.0 | −0.1 | 9.1 |
| yy | 12.8 | 49.2 | 14.8 | −0.1 | −0.1 | −1.1 |
| zz | 15.4 | 14.8 | 28.9 | 0.1 | −0.2 | −0.4 |
| yz | 0.0 | −0.1 | 0.1 | 11.1 | 1.2 | 0.0 |
| xz | −0.1 | −0.1 | −0.2 | 1.2 | 8.9 | 0.1 |
| xy | 9.1 | −1.1 | −0.4 | 0.0 | 0.1 | 12.9 |

Its least eigenvalue is 7.7 GPa, so it resists every strain. Its inverse is the compliance S, and one over the sum of S's upper left nine entries is the static bulk modulus under even pressure, 21.0 GPa.

#### Grüneisen parameters

The force constants were calculated again in each of the twelve strained cells. A mode with eigenvector e and angular frequency ω then has γᵢ = −⟨e|∂D/∂εᵢ|e⟩/(2ω²) = −∂ln ω/∂εᵢ, where D is the dynamical matrix, and its volume parameter is the mean of γ along x, y and z. The optical modes at Γ are these. Modes within 0.005 THz share their mean. No separate long-range electric term is added to the phonons, so the splitting of longitudinal from transverse optical modes is missing at Γ and rough near it.

| Mode | THz | Mostly | γ xx | γ yy | γ zz | γ volume |
| --- | --- | --- | --- | --- | --- | --- |
| 4 | 0.72 | Rb 41% | −1.26 | −0.78 | 18.92 | 5.63 |
| 5 | 0.89 | Cl 45% | 0.95 | 0.87 | 4.43 | 2.08 |
| 6 | 1.05 | Cl 40% | 1.50 | 1.15 | 2.66 | 1.77 |
| 7 | 1.16 | Rb 47% | 0.79 | 0.66 | 1.72 | 1.06 |
| 8 | 1.20 | Rb 60% | 1.10 | 2.35 | 2.09 | 1.85 |
| 9 | 1.24 | Rb 34% | −0.03 | 0.73 | 1.32 | 0.68 |
| 10 | 1.29 | Rb 38% | 0.48 | 0.49 | 1.75 | 0.91 |
| 11 | 1.30 | Rb 36% | 0.74 | 1.08 | 2.17 | 1.33 |
| 12 | 1.35 | Rb 44% | 1.29 | 1.18 | 2.05 | 1.50 |
| 13 | 1.38 | Cl 37% | 2.03 | 1.03 | 3.85 | 2.30 |
| 14 | 1.47 | Cd 37% | 1.40 | 0.93 | 1.88 | 1.41 |
| 15 | 1.49 | Rb 48% | 1.76 | 1.04 | 2.11 | 1.64 |
| 16 | 1.50 | Rb 50% | 2.19 | 1.75 | 2.57 | 2.17 |
| 17 | 1.53 | Rb 60% | 2.35 | 1.51 | 1.35 | 1.74 |
| 18 | 1.56 | Rb 63% | 1.84 | 1.27 | 1.62 | 1.58 |
| 19 | 1.60 | Rb 46% | 1.03 | 0.88 | 1.82 | 1.24 |
| 20 | 1.63 | Rb 49% | 1.47 | 1.38 | 1.92 | 1.59 |
| 21 | 1.65 | Rb 48% | 1.37 | 1.53 | 1.93 | 1.61 |
| 22 | 1.67 | Rb 59% | 1.98 | 1.31 | 2.26 | 1.85 |
| 23 | 1.68 | Rb 49% | 1.89 | 1.72 | 2.10 | 1.90 |
| 24 | 1.71 | Rb 48% | 1.00 | 1.28 | 1.88 | 1.39 |
| 25 | 1.72 | Rb 62% | 2.27 | 1.29 | 2.38 | 1.98 |
| 26 | 1.74 | Rb 70% | 1.80 | 1.32 | 2.44 | 1.85 |
| 27 | 1.77 | Rb 60% | 1.47 | 1.25 | 2.38 | 1.70 |
| 28 | 1.81 | Rb 59% | 1.50 | 1.31 | 2.41 | 1.74 |
| 29 | 1.82 | Rb 49% | 1.40 | 1.43 | 3.46 | 2.10 |
| 30 | 1.83 | Rb 58% | 1.39 | 1.36 | 2.82 | 1.86 |
| 31 | 1.87 | Rb 70% | 1.54 | 1.11 | 3.06 | 1.90 |
| 32 | 1.90 | Rb 51% | 1.25 | 0.97 | 1.88 | 1.36 |
| 33 | 1.91 | Rb 52% | 1.01 | 1.05 | 2.50 | 1.52 |
| 34 | 1.93 | Rb 59% | 1.64 | 1.27 | 1.89 | 1.60 |
| 35 | 1.98 | Rb 62% | 1.44 | 1.25 | 2.32 | 1.67 |
| 36 | 2.00 | Rb 60% | 1.63 | 1.26 | 1.74 | 1.54 |
| 37 | 2.03 | Rb 54% | 1.16 | 0.91 | 2.07 | 1.38 |
| 38 | 2.04 | Rb 45% | 1.44 | 1.19 | 1.66 | 1.43 |
| 39 | 2.07 | Rb 65% | 1.74 | 1.79 | 2.02 | 1.85 |
| 40 | 2.07 | Rb 36% | 1.01 | 1.38 | 1.64 | 1.34 |
| 41 | 2.11 | Rb 51% | 1.36 | 1.00 | 2.09 | 1.48 |
| 42 | 2.13 | Rb 48% | 1.62 | 1.36 | 2.04 | 1.67 |
| 43 | 2.14 | Rb 53% | 1.62 | 1.36 | 2.04 | 1.67 |
| 44 | 2.16 | Rb 57% | 1.16 | 1.21 | 1.91 | 1.42 |
| 45 | 2.21 | Rb 49% | 1.67 | 1.05 | 1.70 | 1.47 |
| 46 | 2.22 | Rb 56% | 1.26 | 1.20 | 1.44 | 1.30 |
| 47 | 2.25 | Cl 37% | 1.43 | 0.79 | 2.08 | 1.43 |
| 48 | 2.26 | Rb 55% | 1.65 | 1.14 | 1.82 | 1.54 |
| 49 | 2.29 | Rb 40% | 1.25 | 0.69 | 1.42 | 1.12 |
| 50 | 2.30 | Rb 39% | 1.35 | 0.61 | 1.14 | 1.03 |
| 51 | 2.35 | Rb 56% | 1.67 | 1.40 | 1.47 | 1.51 |
| 52 | 2.39 | Rb 56% | 1.79 | 1.32 | 1.52 | 1.54 |
| 53 | 2.41 | Cl 40% | 1.54 | 1.00 | 2.36 | 1.63 |
| 54 | 2.46 | Rb 58% | 1.71 | 1.23 | 1.60 | 1.51 |
| 55 | 2.47 | Rb 63% | 1.98 | 1.27 | 1.24 | 1.50 |
| 56 | 2.50 | Rb 60% | 1.45 | 1.60 | 2.11 | 1.72 |
| 57 | 2.53 | Rb 56% | 1.24 | 2.50 | 1.64 | 1.79 |
| 58 | 2.59 | Rb 69% | 1.16 | 2.48 | 1.54 | 1.72 |
| 59 | 2.60 | Cl 42% | 1.44 | 1.77 | 1.80 | 1.67 |
| 60 | 2.63 | Rb 50% | 1.41 | 1.94 | 1.66 | 1.67 |
| 61 | 2.69 | Cl 58% | 1.71 | 1.69 | 1.19 | 1.53 |
| 62 | 2.71 | Rb 57% | 1.00 | 2.49 | 1.50 | 1.66 |
| 63 | 2.78 | Cl 66% | 1.47 | 1.95 | 1.72 | 1.71 |
| 64 | 2.80 | Cl 59% | 1.82 | 2.18 | 1.31 | 1.77 |
| 65 | 2.86 | Cl 55% | 1.27 | 1.85 | 1.74 | 1.62 |
| 66 | 2.88 | Cl 51% | 1.38 | 1.52 | 1.35 | 1.41 |
| 67 | 2.88 | Cl 52% | 1.38 | 1.52 | 1.35 | 1.41 |
| 68 | 2.89 | Cl 54% | 1.43 | 2.14 | 1.94 | 1.84 |
| 69 | 2.94 | Cl 68% | 1.52 | 1.76 | 1.99 | 1.75 |
| 70 | 2.98 | Cl 66% | 1.62 | 1.80 | 1.98 | 1.80 |
| 71 | 3.03 | Cl 69% | 1.53 | 1.70 | 1.97 | 1.73 |
| 72 | 3.03 | Cl 66% | 1.53 | 1.70 | 1.97 | 1.73 |
| 73 | 3.11 | Cl 59% | 1.51 | 1.40 | 1.16 | 1.36 |
| 74 | 3.13 | Cl 64% | 1.49 | 1.58 | 1.56 | 1.55 |
| 75 | 3.15 | Cl 65% | 1.92 | 0.79 | 1.28 | 1.33 |
| 76 | 3.19 | Cl 53% | 1.50 | 1.12 | 1.08 | 1.23 |
| 77 | 3.23 | Cl 88% | 1.70 | 1.97 | 1.43 | 1.70 |
| 78 | 3.24 | Cl 59% | 1.66 | 1.05 | 1.17 | 1.29 |
| 79 | 3.27 | Cl 80% | 1.91 | 1.67 | 1.27 | 1.62 |
| 80 | 3.34 | Cl 67% | 1.71 | 1.50 | 2.10 | 1.77 |
| 81 | 3.40 | Cl 75% | 1.21 | 2.43 | 1.02 | 1.55 |
| 82 | 3.43 | Cl 77% | 1.47 | 2.07 | 1.16 | 1.57 |
| 83 | 3.50 | Cl 76% | 1.75 | 2.62 | 1.18 | 1.85 |
| 84 | 3.52 | Cl 79% | 1.68 | 1.82 | 1.46 | 1.65 |
| 85 | 3.55 | Cl 79% | 2.26 | 1.64 | 1.11 | 1.67 |
| 86 | 3.58 | Cl 78% | 1.27 | 2.36 | 1.25 | 1.63 |
| 87 | 3.61 | Cl 86% | 1.99 | 2.26 | 0.96 | 1.74 |
| 88 | 3.63 | Cl 83% | 1.75 | 2.86 | 1.04 | 1.88 |
| 89 | 3.64 | Cl 79% | 1.99 | 1.43 | 1.18 | 1.53 |
| 90 | 3.67 | Cl 83% | 2.11 | 2.23 | 0.74 | 1.69 |
| 91 | 3.70 | Cl 82% | 2.30 | 2.01 | 0.88 | 1.73 |
| 92 | 3.73 | Cl 83% | 2.24 | 1.29 | 0.99 | 1.51 |
| 93 | 3.77 | Cl 81% | 2.36 | 1.72 | 1.28 | 1.79 |
| 94 | 3.79 | Cl 83% | 2.75 | 1.55 | 0.85 | 1.72 |
| 95 | 3.83 | Cl 81% | 2.66 | 0.88 | 1.07 | 1.54 |
| 96 | 3.84 | Cl 86% | 2.66 | 1.23 | 1.01 | 1.63 |
| 97 | 3.85 | Cl 84% | 1.76 | 1.86 | 1.22 | 1.61 |
| 98 | 3.87 | Cl 84% | 2.11 | 1.45 | 1.03 | 1.53 |
| 99 | 3.91 | Cl 86% | 1.57 | 2.55 | 1.03 | 1.71 |
| 100 | 3.91 | Cl 81% | 1.26 | 2.32 | 1.12 | 1.57 |
| 101 | 3.95 | Cl 83% | 1.91 | 2.56 | 1.18 | 1.88 |
| 102 | 3.96 | Cl 81% | 1.73 | 2.63 | 1.00 | 1.79 |
| 103 | 3.97 | Cl 84% | 1.83 | 2.27 | 1.19 | 1.76 |
| 104 | 4.01 | Cl 86% | 1.85 | 1.73 | 1.14 | 1.57 |
| 105 | 4.04 | Cl 85% | 1.28 | 1.60 | 0.96 | 1.28 |
| 106 | 4.07 | Cl 86% | 1.21 | 2.50 | 1.03 | 1.58 |
| 107 | 4.11 | Cl 85% | 1.50 | 1.60 | 1.15 | 1.42 |
| 108 | 4.12 | Cl 83% | 1.13 | 1.93 | 0.66 | 1.24 |
| 109 | 4.16 | Cl 89% | 1.33 | 2.06 | 1.15 | 1.51 |
| 110 | 4.20 | Cl 88% | 1.48 | 1.29 | 0.83 | 1.20 |
| 111 | 4.27 | Cl 90% | 1.29 | 1.76 | 1.30 | 1.45 |
| 112 | 4.30 | Cl 82% | 1.19 | 1.16 | 0.79 | 1.05 |
| 113 | 4.33 | Cl 85% | 1.18 | 1.22 | 0.91 | 1.10 |
| 114 | 4.34 | Cl 83% | 1.19 | 1.60 | 0.84 | 1.21 |
| 115 | 4.49 | Cl 90% | 0.99 | 1.00 | 1.05 | 1.01 |
| 116 | 4.58 | Cl 91% | 1.25 | 1.64 | 0.90 | 1.27 |
| 117 | 4.60 | Cl 93% | 1.20 | 1.56 | 0.89 | 1.21 |
| 118 | 4.66 | Cl 94% | 1.70 | 1.81 | 0.76 | 1.42 |
| 119 | 4.67 | Cl 95% | 0.66 | 2.37 | 0.95 | 1.33 |
| 120 | 4.72 | Cl 94% | 0.37 | 2.54 | 0.98 | 1.30 |
| 121 | 4.84 | Cl 95% | 1.00 | 1.68 | 1.14 | 1.27 |
| 122 | 4.88 | Cl 95% | 1.12 | 1.49 | 1.11 | 1.24 |
| 123 | 4.94 | Cl 90% | 1.09 | 1.71 | 0.81 | 1.20 |
| 124 | 4.95 | Cl 92% | 0.67 | 1.25 | 1.02 | 0.98 |
| 125 | 4.98 | Cl 90% | 1.57 | 1.53 | 0.64 | 1.25 |
| 126 | 5.07 | Cl 84% | 0.98 | 1.70 | 1.09 | 1.26 |
| 127 | 5.10 | Cl 93% | 0.72 | 0.74 | 1.38 | 0.95 |
| 128 | 5.12 | Cl 85% | 1.39 | 1.79 | 0.75 | 1.31 |
| 129 | 5.17 | Cl 93% | 0.60 | 1.27 | 1.14 | 1.00 |
| 130 | 5.19 | Cl 92% | 0.67 | 1.36 | 1.13 | 1.05 |
| 131 | 5.25 | Cl 91% | 0.55 | 1.29 | 1.15 | 1.00 |
| 132 | 5.32 | Cl 89% | 0.84 | 1.46 | 0.93 | 1.08 |
| 133 | 5.34 | Cl 88% | 0.68 | 1.74 | 0.96 | 1.13 |
| 134 | 5.38 | Cl 89% | 0.72 | 1.79 | 0.86 | 1.12 |
| 135 | 5.40 | Cl 89% | 0.81 | 1.59 | 0.91 | 1.10 |
| 136 | 5.41 | Cl 92% | 0.55 | 1.64 | 0.99 | 1.06 |
| 137 | 5.47 | Cl 83% | 1.08 | 1.24 | 1.06 | 1.13 |
| 138 | 5.53 | Cl 83% | 0.77 | 1.58 | 1.06 | 1.13 |
| 139 | 5.61 | Cl 78% | 1.19 | 1.69 | 0.59 | 1.16 |
| 140 | 5.63 | Cl 81% | 0.68 | 1.21 | 1.18 | 1.02 |
| 141 | 5.64 | Cl 77% | 1.12 | 1.60 | 0.63 | 1.12 |
| 142 | 5.72 | Cl 81% | 0.48 | 1.12 | 1.27 | 0.96 |
| 143 | 5.90 | Cl 84% | 1.46 | 0.90 | 0.75 | 1.04 |
| 144 | 5.91 | Cl 85% | 1.42 | 0.99 | 0.79 | 1.07 |
| 145 | 5.96 | Cl 87% | 1.21 | 1.26 | 0.59 | 1.02 |
| 146 | 6.01 | Cl 88% | 0.89 | 1.38 | 0.76 | 1.01 |
| 147 | 6.03 | Cl 86% | 1.06 | 1.06 | 0.69 | 0.94 |
| 148 | 6.06 | Cl 92% | 0.78 | 1.29 | 0.57 | 0.88 |
| 149 | 6.09 | Cl 89% | 0.62 | 0.94 | 0.73 | 0.76 |
| 150 | 6.13 | Cl 88% | 0.71 | 1.15 | 0.70 | 0.85 |
| 151 | 6.15 | Cl 89% | 0.80 | 1.43 | 0.70 | 0.98 |
| 152 | 6.18 | Cl 91% | 0.98 | 1.18 | 0.63 | 0.93 |
| 153 | 6.25 | Cl 90% | 0.98 | 0.82 | 0.65 | 0.82 |
| 154 | 6.27 | Cl 87% | 0.99 | 0.85 | 0.69 | 0.84 |
| 155 | 6.31 | Cl 83% | 1.48 | 0.70 | 0.60 | 0.92 |
| 156 | 6.36 | Cl 83% | 1.13 | 1.14 | 0.51 | 0.93 |
| 157 | 6.38 | Cl 81% | 0.98 | 0.87 | 0.65 | 0.84 |
| 158 | 6.52 | Cl 80% | 0.76 | 0.89 | 0.70 | 0.78 |
| 159 | 6.57 | Cl 74% | 0.67 | 1.17 | 0.73 | 0.86 |
| 160 | 6.64 | Cl 62% | 0.92 | 1.36 | 0.76 | 1.01 |
| 161 | 6.66 | Cl 69% | 1.05 | 1.35 | 0.66 | 1.02 |
| 162 | 6.74 | Cl 64% | 0.66 | 0.83 | 1.06 | 0.85 |
| 163 | 6.74 | Cl 68% | 0.66 | 0.83 | 1.06 | 0.85 |
| 164 | 6.83 | Cl 56% | 0.88 | 1.88 | 0.75 | 1.17 |
| 165 | 6.92 | Cl 57% | 0.89 | 1.59 | 0.66 | 1.05 |
| 166 | 6.99 | Cl 59% | 0.46 | 1.83 | 0.84 | 1.04 |
| 167 | 7.04 | Cl 58% | 0.78 | 1.48 | 0.94 | 1.07 |
| 168 | 7.11 | Cl 76% | 0.53 | 1.04 | 0.83 | 0.80 |
| 169 | 7.12 | Cl 67% | 0.76 | 0.67 | 1.13 | 0.86 |
| 170 | 7.22 | Cl 78% | 0.63 | 0.55 | 0.93 | 0.70 |
| 171 | 7.28 | Cl 68% | 0.72 | 0.72 | 1.06 | 0.84 |
| 172 | 7.38 | Cl 67% | 1.02 | 0.55 | 0.93 | 0.84 |
| 173 | 7.51 | Cl 50% | 1.40 | 1.04 | 0.63 | 1.02 |
| 174 | 7.57 | Cl 52% | 1.01 | 1.17 | 0.73 | 0.97 |
| 175 | 7.72 | Ca 51% | 0.65 | 1.35 | 0.78 | 0.93 |
| 176 | 7.88 | Cl 47% | 0.63 | 1.55 | 0.60 | 0.93 |
| 177 | 8.11 | Ca 61% | 0.55 | 0.38 | 0.95 | 0.63 |
| 178 | 8.26 | Ca 63% | 0.60 | 0.31 | 1.31 | 0.74 |
| 179 | 8.46 | Ca 58% | 0.53 | 0.26 | 1.34 | 0.71 |
| 180 | 8.76 | Ca 59% | 0.59 | 0.24 | 1.04 | 0.63 |

Over the whole mesh, with the branches numbered by frequency at each wave vector:

| Branch | Range (THz) | Mean γ | Its standard deviation | Heat capacity at 300 K (k) | Mostly |
| --- | --- | --- | --- | --- | --- |
| 1 | 0.09 to 0.80 | 5.10 | 2.95 | 0.979 | Cl 35% |
| 2 | 0.23 to 0.84 | 3.10 | 1.19 | 0.999 | Cl 34% |
| 3 | 0.32 to 1.03 | 3.02 | 1.27 | 0.999 | Cl 35% |
| 4 | 0.67 to 1.09 | 2.35 | 0.71 | 0.998 | Cl 36% |
| 5 | 0.78 to 1.15 | 2.18 | 0.42 | 0.998 | Cl 35% |
| 6 | 0.94 to 1.22 | 1.87 | 0.42 | 0.998 | Cl 34% |
| 7 | 0.97 to 1.25 | 1.72 | 0.42 | 0.997 | Cl 34% |
| 8 | 1.05 to 1.29 | 1.68 | 0.41 | 0.997 | Cl 33% |
| 9 | 1.11 to 1.34 | 1.69 | 0.40 | 0.997 | Rb 33% |
| 10 | 1.16 to 1.37 | 1.63 | 0.36 | 0.996 | Rb 35% |
| 11 | 1.24 to 1.42 | 1.59 | 0.35 | 0.996 | Rb 35% |
| 12 | 1.29 to 1.46 | 1.60 | 0.31 | 0.996 | Rb 39% |
| 13 | 1.34 to 1.48 | 1.54 | 0.24 | 0.996 | Rb 39% |
| 14 | 1.38 to 1.51 | 1.55 | 0.26 | 0.995 | Rb 43% |
| 15 | 1.44 to 1.54 | 1.54 | 0.26 | 0.995 | Rb 44% |
| 16 | 1.47 to 1.59 | 1.55 | 0.22 | 0.995 | Rb 48% |
| 17 | 1.50 to 1.61 | 1.59 | 0.21 | 0.995 | Rb 52% |
| 18 | 1.53 to 1.63 | 1.59 | 0.22 | 0.995 | Rb 53% |
| 19 | 1.56 to 1.65 | 1.57 | 0.21 | 0.995 | Rb 53% |
| 20 | 1.57 to 1.67 | 1.57 | 0.21 | 0.994 | Rb 53% |
| 21 | 1.59 to 1.71 | 1.62 | 0.22 | 0.994 | Rb 55% |
| 22 | 1.61 to 1.72 | 1.59 | 0.22 | 0.994 | Rb 54% |
| 23 | 1.63 to 1.74 | 1.60 | 0.25 | 0.994 | Rb 54% |
| 24 | 1.66 to 1.76 | 1.60 | 0.22 | 0.994 | Rb 55% |
| 25 | 1.69 to 1.79 | 1.63 | 0.18 | 0.994 | Rb 56% |
| 26 | 1.71 to 1.80 | 1.61 | 0.21 | 0.993 | Rb 57% |
| 27 | 1.74 to 1.83 | 1.62 | 0.24 | 0.993 | Rb 58% |
| 28 | 1.76 to 1.85 | 1.67 | 0.22 | 0.993 | Rb 60% |
| 29 | 1.77 to 1.87 | 1.67 | 0.23 | 0.993 | Rb 61% |
| 30 | 1.80 to 1.89 | 1.76 | 0.22 | 0.993 | Rb 62% |
| 31 | 1.82 to 1.91 | 1.72 | 0.22 | 0.993 | Rb 61% |
| 32 | 1.84 to 1.94 | 1.82 | 0.22 | 0.992 | Rb 64% |
| 33 | 1.85 to 1.96 | 1.76 | 0.20 | 0.992 | Rb 62% |
| 34 | 1.88 to 1.98 | 1.81 | 0.22 | 0.992 | Rb 62% |
| 35 | 1.92 to 1.99 | 1.76 | 0.22 | 0.992 | Rb 62% |
| 36 | 1.95 to 2.02 | 1.72 | 0.27 | 0.992 | Rb 59% |
| 37 | 1.95 to 2.04 | 1.72 | 0.26 | 0.991 | Rb 58% |
| 38 | 1.98 to 2.06 | 1.59 | 0.18 | 0.991 | Rb 54% |
| 39 | 2.00 to 2.09 | 1.57 | 0.16 | 0.991 | Rb 53% |
| 40 | 2.03 to 2.11 | 1.51 | 0.18 | 0.991 | Rb 50% |
| 41 | 2.05 to 2.14 | 1.52 | 0.16 | 0.991 | Rb 50% |
| 42 | 2.07 to 2.15 | 1.45 | 0.16 | 0.990 | Rb 50% |
| 43 | 2.10 to 2.17 | 1.44 | 0.17 | 0.990 | Rb 50% |
| 44 | 2.14 to 2.20 | 1.43 | 0.17 | 0.990 | Rb 49% |
| 45 | 2.16 to 2.22 | 1.39 | 0.17 | 0.990 | Rb 47% |
| 46 | 2.19 to 2.25 | 1.37 | 0.16 | 0.990 | Rb 50% |
| 47 | 2.22 to 2.28 | 1.38 | 0.19 | 0.989 | Rb 48% |
| 48 | 2.24 to 2.32 | 1.39 | 0.14 | 0.989 | Rb 46% |
| 49 | 2.26 to 2.34 | 1.47 | 0.15 | 0.989 | Rb 48% |
| 50 | 2.29 to 2.36 | 1.50 | 0.16 | 0.989 | Rb 50% |
| 51 | 2.30 to 2.40 | 1.52 | 0.18 | 0.988 | Rb 50% |
| 52 | 2.34 to 2.42 | 1.53 | 0.16 | 0.988 | Rb 51% |
| 53 | 2.37 to 2.45 | 1.56 | 0.16 | 0.988 | Rb 50% |
| 54 | 2.39 to 2.48 | 1.62 | 0.19 | 0.987 | Rb 50% |
| 55 | 2.42 to 2.51 | 1.63 | 0.15 | 0.987 | Rb 49% |
| 56 | 2.47 to 2.54 | 1.63 | 0.18 | 0.987 | Rb 48% |
| 57 | 2.49 to 2.56 | 1.64 | 0.17 | 0.986 | Rb 46% |
| 58 | 2.53 to 2.59 | 1.61 | 0.16 | 0.986 | Rb 40% |
| 59 | 2.54 to 2.64 | 1.61 | 0.16 | 0.986 | Cl 41% |
| 60 | 2.58 to 2.67 | 1.66 | 0.15 | 0.986 | Cl 43% |
| 61 | 2.60 to 2.71 | 1.66 | 0.12 | 0.985 | Cl 43% |
| 62 | 2.62 to 2.74 | 1.70 | 0.17 | 0.985 | Cl 48% |
| 63 | 2.66 to 2.77 | 1.61 | 0.15 | 0.984 | Cl 51% |
| 64 | 2.68 to 2.81 | 1.59 | 0.12 | 0.984 | Cl 52% |
| 65 | 2.72 to 2.85 | 1.61 | 0.14 | 0.984 | Cl 52% |
| 66 | 2.74 to 2.87 | 1.61 | 0.14 | 0.983 | Cl 51% |
| 67 | 2.78 to 2.92 | 1.65 | 0.14 | 0.983 | Cl 59% |
| 68 | 2.82 to 2.94 | 1.65 | 0.12 | 0.983 | Cl 59% |
| 69 | 2.85 to 2.96 | 1.63 | 0.14 | 0.982 | Cl 63% |
| 70 | 2.86 to 3.00 | 1.63 | 0.17 | 0.982 | Cl 62% |
| 71 | 2.91 to 3.04 | 1.57 | 0.14 | 0.981 | Cl 64% |
| 72 | 2.93 to 3.07 | 1.58 | 0.15 | 0.981 | Cl 64% |
| 73 | 3.00 to 3.11 | 1.32 | 0.17 | 0.980 | Cl 58% |
| 74 | 3.03 to 3.14 | 1.35 | 0.17 | 0.980 | Cl 59% |
| 75 | 3.06 to 3.24 | 1.27 | 0.17 | 0.979 | Cl 57% |
| 76 | 3.10 to 3.27 | 1.25 | 0.14 | 0.979 | Cl 56% |
| 77 | 3.14 to 3.30 | 1.63 | 0.10 | 0.978 | Cl 77% |
| 78 | 3.19 to 3.33 | 1.70 | 0.09 | 0.978 | Cl 79% |
| 79 | 3.27 to 3.41 | 1.62 | 0.16 | 0.977 | Cl 81% |
| 80 | 3.29 to 3.44 | 1.68 | 0.12 | 0.976 | Cl 80% |
| 81 | 3.36 to 3.46 | 1.56 | 0.18 | 0.976 | Cl 78% |
| 82 | 3.41 to 3.48 | 1.62 | 0.14 | 0.975 | Cl 79% |
| 83 | 3.44 to 3.52 | 1.69 | 0.11 | 0.974 | Cl 79% |
| 84 | 3.46 to 3.56 | 1.66 | 0.09 | 0.974 | Cl 79% |
| 85 | 3.51 to 3.60 | 1.65 | 0.13 | 0.974 | Cl 80% |
| 86 | 3.53 to 3.61 | 1.65 | 0.11 | 0.973 | Cl 80% |
| 87 | 3.56 to 3.63 | 1.64 | 0.11 | 0.973 | Cl 80% |
| 88 | 3.59 to 3.67 | 1.68 | 0.11 | 0.972 | Cl 81% |
| 89 | 3.61 to 3.69 | 1.65 | 0.08 | 0.972 | Cl 81% |
| 90 | 3.64 to 3.72 | 1.62 | 0.08 | 0.972 | Cl 81% |
| 91 | 3.67 to 3.74 | 1.61 | 0.09 | 0.971 | Cl 82% |
| 92 | 3.72 to 3.76 | 1.60 | 0.09 | 0.971 | Cl 82% |
| 93 | 3.74 to 3.79 | 1.59 | 0.10 | 0.970 | Cl 82% |
| 94 | 3.77 to 3.81 | 1.64 | 0.09 | 0.970 | Cl 82% |
| 95 | 3.79 to 3.83 | 1.61 | 0.08 | 0.970 | Cl 81% |
| 96 | 3.81 to 3.87 | 1.66 | 0.09 | 0.969 | Cl 83% |
| 97 | 3.84 to 3.89 | 1.69 | 0.09 | 0.969 | Cl 83% |
| 98 | 3.86 to 3.91 | 1.69 | 0.10 | 0.968 | Cl 83% |
| 99 | 3.88 to 3.93 | 1.69 | 0.10 | 0.968 | Cl 83% |
| 100 | 3.90 to 3.96 | 1.63 | 0.09 | 0.968 | Cl 83% |
| 101 | 3.93 to 3.99 | 1.59 | 0.10 | 0.967 | Cl 84% |
| 102 | 3.95 to 4.03 | 1.60 | 0.11 | 0.967 | Cl 84% |
| 103 | 3.98 to 4.06 | 1.58 | 0.11 | 0.966 | Cl 84% |
| 104 | 4.00 to 4.10 | 1.55 | 0.10 | 0.966 | Cl 84% |
| 105 | 4.04 to 4.15 | 1.55 | 0.10 | 0.965 | Cl 85% |
| 106 | 4.06 to 4.17 | 1.54 | 0.14 | 0.965 | Cl 84% |
| 107 | 4.09 to 4.19 | 1.49 | 0.12 | 0.964 | Cl 85% |
| 108 | 4.12 to 4.21 | 1.47 | 0.13 | 0.964 | Cl 85% |
| 109 | 4.15 to 4.25 | 1.44 | 0.09 | 0.963 | Cl 88% |
| 110 | 4.18 to 4.27 | 1.36 | 0.09 | 0.963 | Cl 88% |
| 111 | 4.25 to 4.31 | 1.42 | 0.10 | 0.962 | Cl 88% |
| 112 | 4.29 to 4.35 | 1.32 | 0.11 | 0.961 | Cl 87% |
| 113 | 4.33 to 4.42 | 1.11 | 0.10 | 0.960 | Cl 84% |
| 114 | 4.35 to 4.45 | 1.17 | 0.07 | 0.960 | Cl 85% |
| 115 | 4.47 to 4.58 | 1.04 | 0.09 | 0.958 | Cl 88% |
| 116 | 4.50 to 4.61 | 1.16 | 0.11 | 0.957 | Cl 91% |
| 117 | 4.53 to 4.68 | 1.30 | 0.09 | 0.956 | Cl 93% |
| 118 | 4.61 to 4.73 | 1.37 | 0.06 | 0.955 | Cl 94% |
| 119 | 4.63 to 4.77 | 1.39 | 0.04 | 0.954 | Cl 93% |
| 120 | 4.66 to 4.79 | 1.39 | 0.05 | 0.953 | Cl 94% |
| 121 | 4.79 to 4.87 | 1.29 | 0.06 | 0.952 | Cl 92% |
| 122 | 4.84 to 4.93 | 1.30 | 0.05 | 0.951 | Cl 92% |
| 123 | 4.88 to 4.98 | 1.29 | 0.07 | 0.950 | Cl 92% |
| 124 | 4.93 to 5.00 | 1.28 | 0.08 | 0.949 | Cl 93% |
| 125 | 4.99 to 5.06 | 1.00 | 0.10 | 0.948 | Cl 92% |
| 126 | 5.03 to 5.10 | 1.02 | 0.09 | 0.947 | Cl 92% |
| 127 | 5.06 to 5.14 | 1.00 | 0.08 | 0.946 | Cl 91% |
| 128 | 5.10 to 5.21 | 1.00 | 0.08 | 0.946 | Cl 91% |
| 129 | 5.13 to 5.23 | 1.00 | 0.07 | 0.945 | Cl 91% |
| 130 | 5.17 to 5.25 | 1.04 | 0.08 | 0.944 | Cl 90% |
| 131 | 5.20 to 5.32 | 1.07 | 0.07 | 0.943 | Cl 90% |
| 132 | 5.24 to 5.36 | 1.12 | 0.07 | 0.942 | Cl 89% |
| 133 | 5.30 to 5.39 | 1.10 | 0.05 | 0.941 | Cl 89% |
| 134 | 5.34 to 5.41 | 1.06 | 0.05 | 0.941 | Cl 89% |
| 135 | 5.38 to 5.45 | 1.11 | 0.06 | 0.940 | Cl 88% |
| 136 | 5.40 to 5.48 | 1.09 | 0.06 | 0.939 | Cl 88% |
| 137 | 5.47 to 5.55 | 1.08 | 0.07 | 0.938 | Cl 86% |
| 138 | 5.52 to 5.58 | 1.09 | 0.06 | 0.937 | Cl 82% |
| 139 | 5.57 to 5.68 | 1.09 | 0.05 | 0.935 | Cl 79% |
| 140 | 5.62 to 5.71 | 1.13 | 0.05 | 0.934 | Cl 78% |
| 141 | 5.64 to 5.85 | 1.02 | 0.08 | 0.932 | Cl 83% |
| 142 | 5.71 to 5.89 | 1.02 | 0.06 | 0.931 | Cl 83% |
| 143 | 5.85 to 5.93 | 1.00 | 0.02 | 0.929 | Cl 86% |
| 144 | 5.89 to 5.98 | 1.01 | 0.06 | 0.928 | Cl 83% |
| 145 | 5.91 to 6.03 | 1.02 | 0.06 | 0.927 | Cl 83% |
| 146 | 5.94 to 6.04 | 1.00 | 0.07 | 0.927 | Cl 85% |
| 147 | 6.03 to 6.08 | 0.92 | 0.06 | 0.926 | Cl 87% |
| 148 | 6.05 to 6.12 | 0.89 | 0.03 | 0.925 | Cl 88% |
| 149 | 6.06 to 6.19 | 0.88 | 0.04 | 0.924 | Cl 88% |
| 150 | 6.09 to 6.22 | 0.90 | 0.04 | 0.923 | Cl 88% |
| 151 | 6.16 to 6.24 | 0.88 | 0.05 | 0.922 | Cl 87% |
| 152 | 6.19 to 6.26 | 0.89 | 0.03 | 0.921 | Cl 89% |
| 153 | 6.24 to 6.31 | 0.87 | 0.05 | 0.920 | Cl 86% |
| 154 | 6.26 to 6.33 | 0.92 | 0.05 | 0.920 | Cl 84% |
| 155 | 6.30 to 6.39 | 0.88 | 0.06 | 0.918 | Cl 83% |
| 156 | 6.35 to 6.42 | 0.92 | 0.04 | 0.917 | Cl 82% |
| 157 | 6.38 to 6.47 | 0.86 | 0.04 | 0.916 | Cl 80% |
| 158 | 6.46 to 6.53 | 0.89 | 0.05 | 0.915 | Cl 79% |
| 159 | 6.51 to 6.58 | 0.86 | 0.04 | 0.913 | Cl 78% |
| 160 | 6.56 to 6.67 | 0.93 | 0.06 | 0.912 | Cl 76% |
| 161 | 6.65 to 6.74 | 0.90 | 0.07 | 0.910 | Cl 66% |
| 162 | 6.72 to 6.80 | 0.90 | 0.09 | 0.908 | Cl 63% |
| 163 | 6.75 to 6.83 | 1.05 | 0.09 | 0.907 | Cl 59% |
| 164 | 6.81 to 6.89 | 1.07 | 0.07 | 0.906 | Cl 58% |
| 165 | 6.88 to 6.97 | 1.00 | 0.05 | 0.904 | Cl 60% |
| 166 | 6.96 to 7.05 | 0.93 | 0.10 | 0.902 | Cl 67% |
| 167 | 7.02 to 7.13 | 0.86 | 0.12 | 0.900 | Cl 69% |
| 168 | 7.07 to 7.20 | 0.81 | 0.06 | 0.898 | Cl 72% |
| 169 | 7.12 to 7.27 | 0.84 | 0.07 | 0.896 | Cl 68% |
| 170 | 7.21 to 7.35 | 0.78 | 0.06 | 0.895 | Cl 71% |
| 171 | 7.27 to 7.44 | 0.85 | 0.05 | 0.893 | Cl 64% |
| 172 | 7.34 to 7.48 | 0.83 | 0.05 | 0.891 | Cl 63% |
| 173 | 7.46 to 7.77 | 1.00 | 0.04 | 0.886 | Cl 50% |
| 174 | 7.49 to 7.82 | 1.05 | 0.06 | 0.884 | Ca 47% |
| 175 | 7.73 to 7.88 | 0.90 | 0.03 | 0.880 | Ca 47% |
| 176 | 7.83 to 8.02 | 0.92 | 0.03 | 0.877 | Ca 47% |
| 177 | 8.11 to 8.23 | 0.60 | 0.04 | 0.869 | Ca 60% |
| 178 | 8.26 to 8.41 | 0.72 | 0.01 | 0.864 | Ca 61% |
| 179 | 8.40 to 8.52 | 0.71 | 0.02 | 0.860 | Ca 59% |
| 180 | 8.53 to 8.75 | 0.70 | 0.03 | 0.855 | Ca 60% |

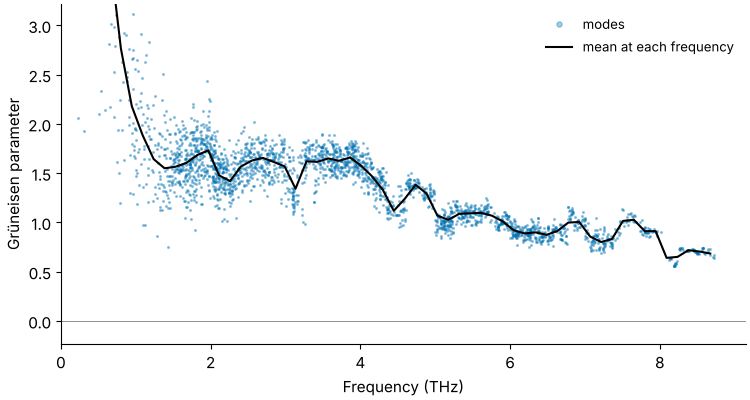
The volume Grüneisen parameters of 2,500 modes of S891 picked at random from the mesh, of which 22 lie outside the plot. A positive one softens as the crystal swells. Modes with a negative one hold 0.0% of the heat capacity at 300 K.

#### Expansion to first order

Warming at a fixed cell builds up a thermal pressure, positive in compression, whose slope with temperature is Σ c·γᵢ/V over the modes, where c is a mode's heat capacity. Letting the cell yield turns that into α = S·Σ c·γ/V. At 300 K, Cv = 2.8818 k per atom and V = 28.172 Å³ per atom, so Cv/V = 1.4123 MPa/K.

| Direction | γ, weighted by heat capacity | Thermal pressure's slope (MPa/K) | α (10⁻⁶/K) |
| --- | --- | --- | --- |
| xx | 1.329 | 1.876 | 25.15 |
| yy | 1.449 | 2.046 | 20.19 |
| zz | 1.489 | 2.104 | 48.86 |
| yz | −0.002 | −0.003 | −0.63 |
| xz | 0.000 | 0.000 | 1.28 |
| xy | 0.073 | 0.103 | −6.37 |

The first three add up to a volume coefficient of 94.2×10⁻⁶/K, and the shears are engineering strains. The tensor's principal values are 18.6, 26.7, 48.9×10⁻⁶/K. Zero-point motion alone swells the static cell by 0.77% in volume. The heat capacity at constant pressure adds T·V·α·C·α, which is 0.1167 k per atom at 300 K.

| T (K) | γ = αBV/Cv | α along a (10⁻⁶/K) | along b | along c | α volume | Volume over the static one (%) | Cp (J/(K mol of atoms)) |
| --- | --- | --- | --- | --- | --- | --- | --- |
| 30 | 1.866 | 3.51 | 2.29 | 21.93 | 28.23 | 0.804 | 5.400 |
| 40 | 1.753 | 7.29 | 5.43 | 27.40 | 40.05 | 0.839 | 8.164 |
| 50 | 1.676 | 10.71 | 8.45 | 31.27 | 49.92 | 0.884 | 10.659 |
| 75 | 1.557 | 16.66 | 14.09 | 37.29 | 67.08 | 1.032 | 15.478 |
| 100 | 1.495 | 19.93 | 17.40 | 40.68 | 77.03 | 1.213 | 18.580 |
| 125 | 1.460 | 21.80 | 19.36 | 42.74 | 82.99 | 1.414 | 20.564 |
| 150 | 1.439 | 22.95 | 20.57 | 44.05 | 86.73 | 1.626 | 21.878 |
| 200 | 1.417 | 24.19 | 21.91 | 45.54 | 90.90 | 2.072 | 23.450 |
| 250 | 1.407 | 24.80 | 22.57 | 46.30 | 93.00 | 2.532 | 24.343 |
| 300 | 1.401 | 25.15 | 22.95 | 46.73 | 94.20 | 3.000 | 24.931 |
| 350 | 1.397 | 25.36 | 23.18 | 47.01 | 94.94 | 3.473 | 25.362 |
| 400 | 1.395 | 25.50 | 23.34 | 47.19 | 95.43 | 3.949 | 25.706 |
| 450 | 1.393 | 25.60 | 23.44 | 47.31 | 95.77 | 4.427 | 25.999 |
| 500 | 1.392 | 25.67 | 23.52 | 47.40 | 96.01 | 4.907 | 26.258 |
| 600 | 1.390 | 25.76 | 23.62 | 47.52 | 96.33 | 5.869 | 26.717 |

Under 30 K the mesh is too coarse for the few modes that count. By 700 K the strain from warming has passed 1.7% in the mean or 3% in one direction, and a theory of first order gives no value.

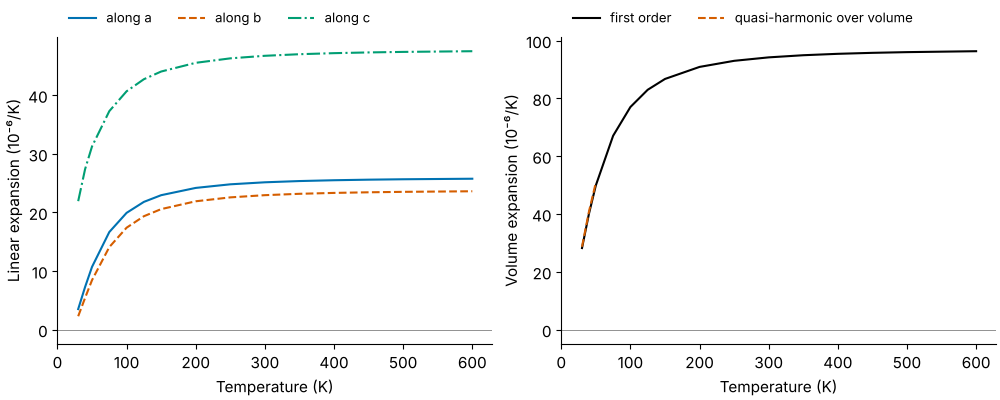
The coefficients of thermal expansion of S891, along the conventional cell's axes to first order (left) and of its volume (right). The first-order curves end before the strain from warming passes 1.7% in the mean or 3% in one direction. The quasi-harmonic curve ends where its least free energy leaves the volumes in the fit, or at 1,000 K.

#### The quasi-harmonic approximation over volume

At each of these volumes the cell's shape and the atoms were relaxed in the static potential, and the phonons were calculated again. Energies are in meV per atom, the static one being measured from the static minimum.

| Change (%) | Volume (Å³/atom) | Static energy | Static pressure (GPa) | Lowest mode (THz) | Mean (THz) | Phonons' free energy at 0 K | 300 K | 600 K | 900 K | In the fit |
| --- | --- | --- | --- | --- | --- | --- | --- | --- | --- | --- |
| −3.5 | 27.186 | 2.49 | 0.846 | 0.14 | 4.092 | 25.38 | −42.15 | −194.37 | −386.61 | yes |
| −2.0 | 27.609 | 0.78 | 0.456 | 0.13 | 4.015 | 24.91 | −43.86 | −197.71 | −391.59 | yes |
| −1.0 | 27.891 | 0.19 | 0.219 | 0.11 | 3.966 | 24.60 | −44.99 | −199.91 | −394.88 | yes |
| 0.0 | 28.172 | 0.00 | 0.000 | 0.09 | 3.919 | 24.31 | −46.07 | −202.01 | −398.01 | yes |
| 1.0 | 28.454 | 0.18 | −0.202 | 0.07 | 3.874 | 24.03 | −47.17 | −204.16 | −401.21 | yes |
| 2.0 | 28.736 | 0.70 | −0.386 | 0.01i | 3.831 | 23.77 | −48.23 | −206.23 | −404.31 | no |
| 3.5 | 29.158 | 2.05 | −0.632 | 0.22i | 3.772 | 23.40 | −49.73 | −209.15 | −408.64 | no |
| 5.0 | 29.581 | 4.00 | −0.838 | 0.31i | 3.720 | 23.08 | −50.86 | −211.28 | −411.77 | no |
| 7.0 | 30.144 | 7.37 | −1.078 | 0.29i | 3.657 | 22.69 | −52.40 | −214.31 | −416.31 | no |
| 9.5 | 30.849 | 12.69 | −1.334 | 0.21i | 3.583 | 22.23 | −54.42 | −218.31 | −422.33 | no |

Modes that are imaginary or under 0.1 THz are left out of the sums, and take their entropy with them. So the fit uses the longest run of volumes round the static one in which a real lowest mode keeps a third of its frequency, the share that is left out changes by under 0.05%, the cell relaxed, and the results lie on smooth curves.

The static energy is fitted by a third-order Birch–Murnaghan curve, which gives the calculated pressures within 0.01 GPa, and the phonons' free energy by a parabola, which misses it at 300 K by at most 0.009 meV per atom. Their sum F is least at the equilibrium volume. There B = V·∂²F/∂V², α = (∂s/∂V)/B with s the entropy, and Cp = Cv + T·V·B·α².

| T (K) | Volume (Å³/atom) | B (GPa) | α volume (10⁻⁶/K) | The same to first order | Cp (J/(K mol of atoms)) |
| --- | --- | --- | --- | --- | --- |
| 0 | 28.3894 | 20.6 | 0.0 | 0.0 | 0.000 |
| 50 | 28.4214 | 20.4 | 50.9 | 49.9 | 10.794 |

By 75 K the least free energy has left the volumes in the fit, and no value is given.

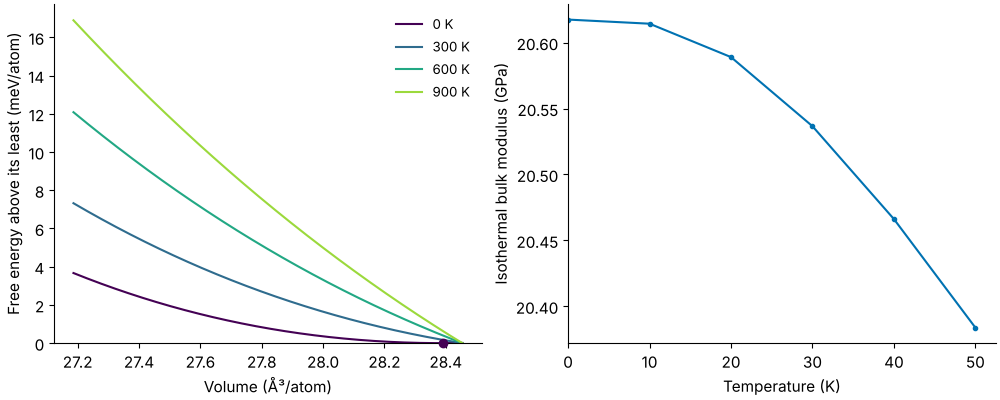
The fitted quasi-harmonic free energy of S891 against volume, each curve measured from its own lowest value, with a dot on each minimum that lies inside the range (left). The bulk modulus is the curvature at the minimum (right).

#### Error bars

The first-order calculation was repeated with a supercell of 180 atoms, a mesh of 6×6×4 and strains of ±1.0%. Its lowest mode is 0.38i THz. At 300 K the two runs give the following.

| Run | α along a (10⁻⁶/K) | along b | along c | α volume | γ = αBV/Cv | Static B (GPa) | Cp (J/(K mol of atoms)) | Entropy (J/(K mol of atoms)) |
| --- | --- | --- | --- | --- | --- | --- | --- | --- |
| Main | 25.15 | 22.95 | 46.73 | 94.20 | 1.40 | 21.00 | 24.93 | 40.77 |
| Repeated | 25.17 | 22.37 | 50.21 | 97.23 | 1.45 | 21.01 | 24.97 | 40.72 |

| Value | Source | Arithmetic | Change |
| --- | --- | --- | --- |
| Volume expansion, first order (10⁻⁶/K) | supercell, mesh and strain | 97.23 − 94.20 | 3.03 |
| Grüneisen parameter, αBV/Cv | supercell, mesh and strain | 1.45 − 1.40 | 0.05 |
| Cp (J/(K mol of atoms)) | supercell, mesh and strain | 24.97 − 24.93 | 0.04 |
| Cp (J/(K mol of atoms)) | the expansion's bar | 2 × 3.03/94.20 × 0.97, which is Cp − Cv | 0.06 |
| Vibrational entropy (J/(K mol of atoms)) | supercell, mesh and strain | 40.72 − 40.77 | −0.05 |
| Static bulk modulus (GPa) | supercell, mesh and strain | 21.01 − 21.00 | 0.01 |

A value's bar is the root of the sum of the squares of its changes, and at least one in the last place that is printed.

### The polymorph's values

| At 300 K | Value | Error bar | The bar covers |
| --- | --- | --- | --- |
| Volume expansion, first order (10⁻⁶/K) | 94.2 | ±3.0 | supercell, mesh and strain |
| Grüneisen parameter, αBV/Cv | 1.40 | ±0.05 | supercell, mesh and strain |
| Cp (J/(K mol of atoms)) | 24.93 | ±0.07 | supercell, mesh and strain; the expansion's bar |
| Vibrational entropy (J/(K mol of atoms)) | 40.77 | ±0.05 | supercell, mesh and strain |
| Static bulk modulus (GPa) | 21.0 | ±0.1 | supercell, mesh and strain |
| Cp (J/(g K)) | 0.459 | ±0.001 | supercell, mesh and strain; the expansion's bar |
| Debye temperature of the hot limit, from the mean square frequency (K) | 272 | not calculated | nothing |

The linear expansion of S891 at 300 K, to first order and in 10⁻⁶/K, is:

| Run | Along a | Along b | Along c | Least principal value | Middle | Greatest |
| --- | --- | --- | --- | --- | --- | --- |
| Main | 25.1 | 23.0 | 46.7 | 18.6 | 26.7 | 48.9 |
| Repeated with other settings | 25.2 | 22.4 | 50.2 | 17.9 | 26.4 | 53.0 |

As a test, six supercells were drawn from the harmonic phonons' own distribution of displacements, with zero-point motion. This is the rms force that the harmonic constants miss in them, as a share of the whole, at the first of 100, 300 and 600 K where it passes 40%. A large share need not shift an element's mean frequency much.

| T (K) | All atoms of S891 | Cl | Ca | Rb | Sr | Cd |
| --- | --- | --- | --- | --- | --- | --- |
| 600 | 47% | 46% | 34% | 57% | 38% | 54% |

No bar covers anharmonicity beyond the quasi-harmonic level or the functional's error. For S891 the route over volume gave too little to compare with, so the expansion's bar lacks the two theories' difference, which may be its largest part. In S891 47% of the rms force at 600 K isn't harmonic, so its values at that temperature and above are rough. No separate long-range electric term is added to the phonons, so the splitting of longitudinal from transverse optical modes is missing at Γ and rough near it. Values above room temperature assume that the phase survives.

## Powder patterns and thermal motion of polymorph S891

DFT here is VASP in r²SCAN+rVV10.

The phonons here are calculated in the learned interatomic potential that was used for the structure search.

A powder pattern is how a laboratory would recognise the phase. The lines' places follow from the cell by Bragg's law, λ = 2d sin θ, and their strengths from the structure factor F = Σ f·exp(−2π² g·U·g)·exp(2πi g·r), summed over the atoms. Here g is the reciprocal vector of length 1/d, r an atom's place, U its tensor of mean square displacements, and f its scattering strength. For X-rays f starts at the atomic number and falls with sin θ/λ, and for neutrons it's a fixed length, which doesn't grow with the atomic number. Both come from standard tables for neutral, natural atoms. The wavelength is set to λ = 1.5406 Å (copper Kα₁) throughout.

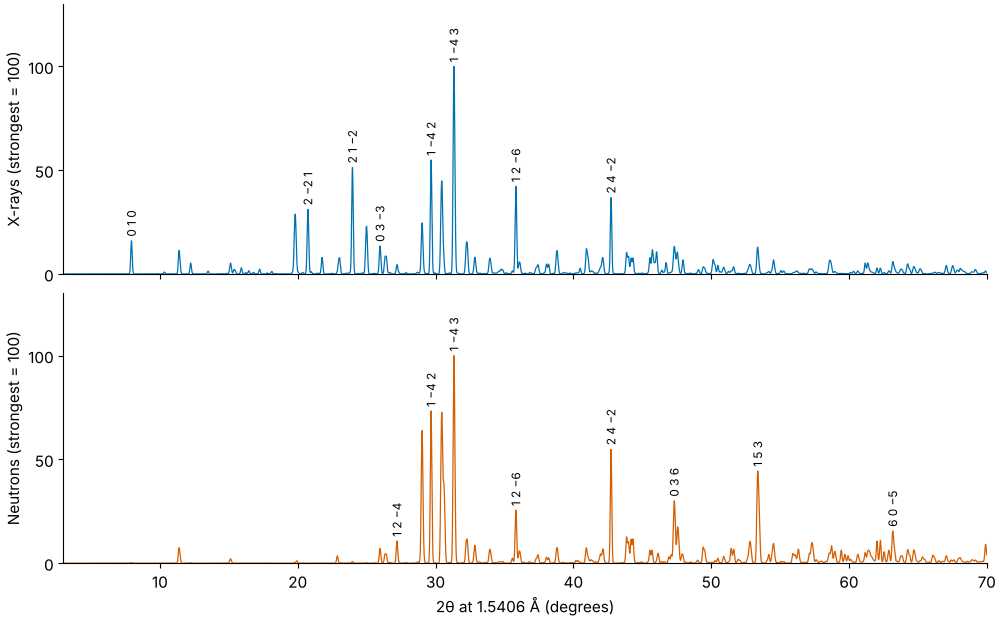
The calculated powder pattern of S891, for X-rays (top) and neutrons (bottom). Lines are given a full width of 0.12°, and some strong peaks are labelled, in the conventional cell of S891, by the reflection that adds the most at their top.

### Polymorph S891

DFT's static cell, in P1, has a = 9.775, b = 12.194 and c = 15.876 Å, with α = 100.4°, β = 96.8° and γ = 111.0°. The thermal strain comes from the learned potential's phonons in twelve strained cells. To first order it is the elastic compliance times Σ E·γ/V, where E is a mode's energy with its zero-point part, γ its Grüneisen tensor and V the volume. At 300 K that gives 0.80%, 0.74% and 1.47% along a, b and c. The cell then has a = 9.853, b = 12.285 and c = 16.108 Å, with α = 100.3°, β = 96.7° and γ = 111.1°, which is 3.0% larger in volume. The fractional coordinates are left as DFT's.

#### Thermal motion

An atom of mass m has U = Σ E·e·e*/(m·ω²), averaged over the mesh's wave vectors and summed over the branches, where E is a mode's energy with its zero-point part and e the atom's part of its eigenvector. These come from the learned potential's harmonic phonons, on a mesh of 8×6×4. A finite mesh misses a little of the longest waves' motion. At 300 K the distinct sites have the following, in Å², with B = 8π²U for the mean.

| Element and Wyckoff letter | x | y | z | Least U | Middle | Greatest | Mean U | B |
| --- | --- | --- | --- | --- | --- | --- | --- | --- |
| Cl a | 0.3782 | 0.6044 | 0.6001 | 0.0184 | 0.0199 | 0.0210 | 0.0198 | 1.56 |
| Cl a | 0.6029 | 0.6918 | 0.0063 | 0.0161 | 0.0204 | 0.0327 | 0.0231 | 1.82 |
| Cl a | 0.0981 | 0.6905 | 0.4941 | 0.0161 | 0.0201 | 0.0320 | 0.0227 | 1.79 |
| Cl a | 0.4425 | 0.7166 | 0.3983 | 0.0177 | 0.0189 | 0.0215 | 0.0194 | 1.53 |
| Cl a | 0.0475 | 0.9712 | 0.5132 | 0.0175 | 0.0231 | 0.0428 | 0.0278 | 2.19 |
| Cl a | 0.1355 | 0.0703 | 0.2768 | 0.0189 | 0.0243 | 0.0278 | 0.0236 | 1.87 |
| Cl a | 0.0114 | 0.7843 | 0.1020 | 0.0176 | 0.0187 | 0.0216 | 0.0193 | 1.52 |
| Cl a | 0.0991 | 0.5510 | 0.2027 | 0.0204 | 0.0254 | 0.0299 | 0.0253 | 2.00 |
| Cl a | 0.4905 | 0.2186 | 0.8948 | 0.0177 | 0.0211 | 0.0241 | 0.0210 | 1.66 |
| Cl a | 0.5384 | 0.9577 | 0.9877 | 0.0174 | 0.0224 | 0.0421 | 0.0273 | 2.15 |
| Cl a | 0.7227 | 0.7797 | 0.7893 | 0.0189 | 0.0246 | 0.0286 | 0.0241 | 1.90 |
| Cl a | 0.3618 | 0.9205 | 0.7122 | 0.0195 | 0.0243 | 0.0271 | 0.0236 | 1.87 |
| Cl a | 0.7018 | 0.9296 | 0.6033 | 0.0175 | 0.0189 | 0.0245 | 0.0203 | 1.60 |
| Cl a | 0.9310 | 0.0264 | 0.0097 | 0.0174 | 0.0249 | 0.0357 | 0.0260 | 2.05 |
| Cl a | 0.4275 | 0.0205 | 0.4923 | 0.0178 | 0.0254 | 0.0357 | 0.0263 | 2.07 |
| Cl a | 0.7727 | 0.0448 | 0.3942 | 0.0170 | 0.0191 | 0.0252 | 0.0204 | 1.61 |
| Cl a | 0.4140 | 0.3163 | 0.5059 | 0.0172 | 0.0246 | 0.0327 | 0.0248 | 1.96 |
| Cl a | 0.4680 | 0.4170 | 0.2956 | 0.0218 | 0.0251 | 0.0272 | 0.0247 | 1.95 |
| Cl a | 0.3508 | 0.1218 | 0.1053 | 0.0181 | 0.0203 | 0.0243 | 0.0209 | 1.65 |
| Cl a | 0.4371 | 0.8850 | 0.2119 | 0.0188 | 0.0244 | 0.0292 | 0.0241 | 1.91 |
| Cl a | 0.8143 | 0.5400 | 0.9010 | 0.0180 | 0.0202 | 0.0214 | 0.0199 | 1.57 |
| Cl a | 0.9116 | 0.3120 | 0.9915 | 0.0172 | 0.0239 | 0.0338 | 0.0249 | 1.97 |
| Cl a | 0.0435 | 0.1152 | 0.7749 | 0.0207 | 0.0237 | 0.0290 | 0.0244 | 1.93 |
| Cl a | 0.7012 | 0.2644 | 0.7229 | 0.0178 | 0.0242 | 0.0281 | 0.0234 | 1.85 |
| Cl a | 0.0700 | 0.2957 | 0.6060 | 0.0175 | 0.0195 | 0.0258 | 0.0209 | 1.65 |
| Cl a | 0.3014 | 0.3781 | 0.0119 | 0.0173 | 0.0220 | 0.0419 | 0.0271 | 2.14 |
| Cl a | 0.7948 | 0.3662 | 0.4866 | 0.0171 | 0.0228 | 0.0428 | 0.0276 | 2.18 |
| Cl a | 0.1365 | 0.4105 | 0.3986 | 0.0189 | 0.0208 | 0.0241 | 0.0213 | 1.68 |
| Cl a | 0.7180 | 0.6346 | 0.5078 | 0.0159 | 0.0201 | 0.0339 | 0.0233 | 1.84 |
| Cl a | 0.7970 | 0.7434 | 0.2901 | 0.0182 | 0.0238 | 0.0275 | 0.0232 | 1.83 |
| Cl a | 0.6998 | 0.4709 | 0.0999 | 0.0197 | 0.0209 | 0.0242 | 0.0216 | 1.70 |
| Cl a | 0.7918 | 0.2201 | 0.2240 | 0.0208 | 0.0239 | 0.0287 | 0.0245 | 1.93 |
| Cl a | 0.1335 | 0.8648 | 0.8968 | 0.0186 | 0.0195 | 0.0251 | 0.0211 | 1.66 |
| Cl a | 0.2147 | 0.6337 | 0.9930 | 0.0162 | 0.0206 | 0.0350 | 0.0239 | 1.89 |
| Cl a | 0.4050 | 0.4484 | 0.7970 | 0.0205 | 0.0247 | 0.0302 | 0.0251 | 1.98 |
| Cl a | 0.0358 | 0.5842 | 0.7024 | 0.0208 | 0.0241 | 0.0283 | 0.0244 | 1.93 |
| Ca a | 0.3946 | 0.8208 | 0.5574 | 0.0135 | 0.0175 | 0.0241 | 0.0184 | 1.45 |
| Ca a | 0.7530 | 0.8335 | 0.4430 | 0.0135 | 0.0168 | 0.0245 | 0.0183 | 1.44 |
| Ca a | 0.2910 | 0.8749 | 0.0586 | 0.0134 | 0.0176 | 0.0257 | 0.0189 | 1.49 |
| Ca a | 0.8569 | 0.7834 | 0.9443 | 0.0135 | 0.0176 | 0.0244 | 0.0185 | 1.46 |
| Rb a | 0.7085 | 0.0515 | 0.8229 | 0.0219 | 0.0278 | 0.0297 | 0.0265 | 2.09 |
| Rb a | 0.9941 | 0.8338 | 0.6763 | 0.0214 | 0.0263 | 0.0295 | 0.0257 | 2.03 |
| Rb a | 0.1622 | 0.8232 | 0.3208 | 0.0222 | 0.0274 | 0.0340 | 0.0278 | 2.20 |
| Rb a | 0.4502 | 0.6147 | 0.1778 | 0.0211 | 0.0291 | 0.0311 | 0.0271 | 2.14 |
| Rb a | 0.0558 | 0.3947 | 0.8238 | 0.0207 | 0.0273 | 0.0318 | 0.0266 | 2.10 |
| Rb a | 0.3340 | 0.1740 | 0.6768 | 0.0225 | 0.0280 | 0.0305 | 0.0270 | 2.13 |
| Rb a | 0.5039 | 0.1622 | 0.3243 | 0.0223 | 0.0277 | 0.0295 | 0.0265 | 2.09 |
| Rb a | 0.7798 | 0.9397 | 0.1770 | 0.0211 | 0.0267 | 0.0296 | 0.0258 | 2.03 |
| Rb a | 0.3783 | 0.7149 | 0.8219 | 0.0218 | 0.0292 | 0.0305 | 0.0271 | 2.14 |
| Rb a | 0.6682 | 0.5077 | 0.6780 | 0.0212 | 0.0288 | 0.0351 | 0.0283 | 2.24 |
| Rb a | 0.8366 | 0.4983 | 0.3235 | 0.0207 | 0.0281 | 0.0326 | 0.0271 | 2.14 |
| Rb a | 0.1268 | 0.2842 | 0.1766 | 0.0224 | 0.0278 | 0.0317 | 0.0273 | 2.16 |
| Sr a | 0.1939 | 0.1233 | 0.9373 | 0.0137 | 0.0184 | 0.0343 | 0.0221 | 1.75 |
| Sr a | 0.7430 | 0.1623 | 0.5635 | 0.0138 | 0.0163 | 0.0387 | 0.0229 | 1.81 |
| Sr a | 0.0987 | 0.1767 | 0.4372 | 0.0139 | 0.0171 | 0.0378 | 0.0229 | 1.81 |
| Sr a | 0.6465 | 0.2139 | 0.0605 | 0.0138 | 0.0187 | 0.0331 | 0.0219 | 1.73 |
| Cd a | 0.9704 | 0.5452 | 0.0537 | 0.0151 | 0.0194 | 0.0268 | 0.0204 | 1.61 |
| Cd a | 0.5415 | 0.4595 | 0.9454 | 0.0151 | 0.0197 | 0.0266 | 0.0205 | 1.62 |
| Cd a | 0.0771 | 0.4983 | 0.5544 | 0.0148 | 0.0201 | 0.0248 | 0.0199 | 1.57 |
| Cd a | 0.4344 | 0.5087 | 0.4449 | 0.0147 | 0.0205 | 0.0246 | 0.0199 | 1.57 |

| T (K) | Mean U of Cl | Mean U of Ca | Mean U of Rb | Mean U of Sr | Mean U of Cd |
| --- | --- | --- | --- | --- | --- |
| 0 | 0.0041 | 0.0031 | 0.0032 | 0.0025 | 0.0022 |
| 100 | 0.0087 | 0.0070 | 0.0094 | 0.0079 | 0.0070 |
| 200 | 0.0159 | 0.0126 | 0.0181 | 0.0151 | 0.0135 |
| 300 | 0.0234 | 0.0185 | 0.0269 | 0.0225 | 0.0202 |
| 400 | 0.0309 | 0.0245 | 0.0358 | 0.0298 | 0.0268 |
| 600 | 0.0462 | 0.0365 | 0.0536 | 0.0447 | 0.0402 |
| 900 | 0.0691 | 0.0547 | 0.0803 | 0.0669 | 0.0602 |

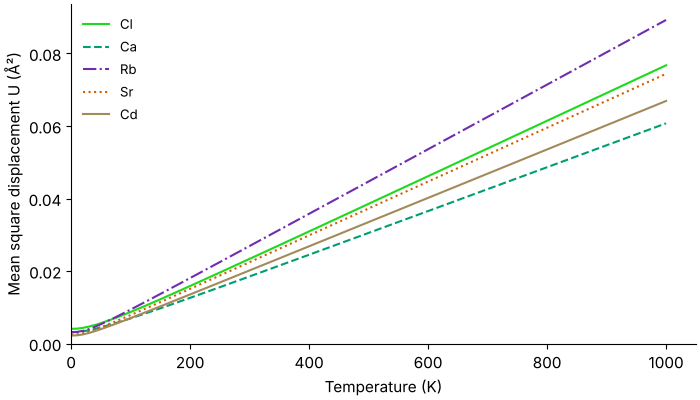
The harmonic mean square displacement along one direction in S891, averaged over directions and over each element's atoms. What remains at 0 K is zero-point motion.

#### The strongest X-ray line, worked through

For 2 4 −2, d = 2.1142 Å, so 2θ = 42.74° and sin θ/λ = 0.2365 per Å. Each element's sum is over its atoms in the calculated cell of 60, and holds their phases and thermal factors.

| Element | f (electrons) | Sum, real part | Imaginary part |
| --- | --- | --- | --- |
| Cl | 10.97 | 31.025 | −0.155 |
| Ca | 13.32 | 3.642 | −0.966 |
| Rb | 27.75 | 10.755 | −0.035 |
| Sr | 28.44 | 3.730 | 0.427 |
| Cd | 36.78 | 3.693 | 0.566 |

Adding f times each sum gives |F| = 929.5 electrons. The line's strength is |F|² times the number of equivalent reflections, 2, times the Lorentz and polarisation factor (1 + cos²2θ)/(sin²θ·cos θ) = 12.5. Neutrons have the same form without the factor 1 + cos²2θ.

#### Lines

From 2θ = 3.1° to 70°, 396 distinct reflections reach 1% of the strongest for X-rays or for neutrons. These are the 150 strongest. Reflections that overlap are listed apart.

| h k l | d (Å) | 2θ (°) | Equivalents | X-ray F (electrons) | X-ray strength (strongest = 100) | Neutron F (fm) | Neutron strength (strongest = 100) |
| --- | --- | --- | --- | --- | --- | --- | --- |
| 0 1 0 | 11.1321 | 7.94 | 2 | 106.7 | 43.9 | 6.2 | 0.5 |
| 0 0 2 | 7.7689 | 11.38 | 2 | 117.2 | 25.6 | 40.6 | 11.0 |
| 0 1 −2 | 7.2305 | 12.23 | 2 | 91.7 | 13.5 | 8.2 | 0.4 |
| −1 1 2 | 5.8656 | 15.09 | 2 | 90.1 | 8.5 | 24.6 | 2.3 |
| 1 −1 2 | 5.8418 | 15.15 | 2 | 91.0 | 8.6 | 24.5 | 2.3 |
| 0 2 0 | 5.5660 | 15.91 | 2 | 93.4 | 8.2 | 4.6 | 0.1 |
| 0 2 −2 | 5.1417 | 17.23 | 2 | 87.1 | 6.1 | 6.0 | 0.1 |
| −1 1 3 | 4.4848 | 19.78 | 2 | 290.0 | 50.7 | 10.4 | 0.2 |
| 1 −1 3 | 4.4689 | 19.85 | 2 | 288.8 | 49.9 | 9.5 | 0.2 |
| −2 2 1 | 4.2841 | 20.72 | 2 | 286.7 | 45.0 | 1.5 | 0.0 |
| 2 −2 1 | 4.2748 | 20.76 | 2 | 291.6 | 46.4 | 1.1 | 0.0 |
| 1 2 −2 | 4.0814 | 21.76 | 2 | 140.3 | 9.7 | 1.4 | 0.0 |
| 1 2 0 | 4.0786 | 21.77 | 2 | 139.6 | 9.6 | 2.5 | 0.0 |
| 0 0 4 | 3.8844 | 22.88 | 2 | 59.5 | 1.6 | 61.6 | 6.4 |
| −2 2 2 | 3.8693 | 22.97 | 2 | 175.4 | 13.6 | 4.6 | 0.0 |
| 2 −2 2 | 3.8556 | 23.05 | 2 | 173.5 | 13.2 | 2.4 | 0.0 |
| 0 3 0 | 3.7107 | 23.96 | 2 | 302.1 | 36.9 | 16.1 | 0.4 |
| 2 1 −2 | 3.7105 | 23.96 | 2 | 303.7 | 37.3 | 17.1 | 0.5 |
| 0 3 −2 | 3.7097 | 23.97 | 2 | 298.8 | 36.1 | 14.8 | 0.3 |
| 2 1 0 | 3.7054 | 24.00 | 2 | 295.8 | 35.3 | 13.9 | 0.3 |
| −1 1 4 | 3.5657 | 24.95 | 2 | 336.9 | 42.2 | 13.4 | 0.3 |
| 1 −1 4 | 3.5550 | 25.03 | 2 | 334.6 | 41.3 | 13.4 | 0.3 |
| 2 1 −3 | 3.4308 | 25.95 | 2 | 167.9 | 9.7 | 53.0 | 3.7 |
| 0 3 1 | 3.4293 | 25.96 | 2 | 169.6 | 9.8 | 52.3 | 3.6 |
| 0 3 −3 | 3.4278 | 25.97 | 2 | 174.8 | 10.4 | 50.8 | 3.4 |
| 2 1 1 | 3.4227 | 26.01 | 2 | 175.1 | 10.4 | 50.5 | 3.4 |
| −2 2 3 | 3.3828 | 26.32 | 2 | 243.5 | 19.7 | 73.7 | 7.0 |
| 2 −2 3 | 3.3691 | 26.43 | 2 | 247.4 | 20.1 | 73.6 | 7.0 |
| 1 2 −4 | 3.2775 | 27.19 | 2 | 141.5 | 6.2 | 92.9 | 10.5 |
| 1 2 2 | 3.2733 | 27.22 | 2 | 143.9 | 6.4 | 92.1 | 10.3 |
| 2 1 −4 | 3.0777 | 28.99 | 2 | 262.9 | 18.7 | 175.3 | 33.1 |
| 0 3 2 | 3.0755 | 29.01 | 2 | 262.0 | 18.5 | 176.3 | 33.5 |
| 0 3 −4 | 3.0738 | 29.03 | 2 | 269.7 | 19.6 | 179.9 | 34.8 |
| 2 1 2 | 3.0690 | 29.07 | 2 | 273.2 | 20.1 | 179.0 | 34.4 |
| 1 −4 0 | 3.0101 | 29.65 | 2 | 400.4 | 41.3 | 188.3 | 36.6 |
| 3 0 −2 | 3.0087 | 29.67 | 2 | 392.6 | 39.7 | 186.4 | 35.9 |
| 1 −4 2 | 3.0079 | 29.68 | 2 | 402.5 | 41.7 | 188.9 | 36.8 |
| 3 0 0 | 3.0044 | 29.71 | 2 | 400.3 | 41.1 | 188.8 | 36.7 |
| −1 1 5 | 2.9377 | 30.40 | 2 | 518.6 | 65.7 | 253.0 | 63.1 |
| −2 2 4 | 2.9328 | 30.45 | 2 | 313.8 | 24.0 | 196.7 | 38.0 |
| 1 −1 5 | 2.9302 | 30.48 | 2 | 521.2 | 66.0 | 253.1 | 62.9 |
| 2 −2 4 | 2.9209 | 30.58 | 2 | 307.5 | 22.8 | 195.8 | 37.4 |
| −3 3 1 | 2.9172 | 30.62 | 2 | 9.3 | 0.0 | 155.2 | 23.4 |
| 3 −3 1 | 2.9128 | 30.67 | 2 | 7.9 | 0.0 | 152.9 | 22.7 |
| −1 4 1 | 2.8546 | 31.31 | 2 | 613.3 | 86.3 | 250.0 | 58.3 |
| 3 0 −3 | 2.8544 | 31.31 | 2 | 607.9 | 84.7 | 244.5 | 55.8 |
| 1 −4 3 | 2.8510 | 31.35 | 2 | 607.6 | 84.4 | 247.5 | 57.0 |
| 3 0 1 | 2.8471 | 31.40 | 2 | 599.6 | 82.0 | 241.6 | 54.2 |
| −3 3 2 | 2.7761 | 32.22 | 2 | 376.0 | 30.5 | 132.0 | 15.4 |
| 3 −3 2 | 2.7686 | 32.31 | 2 | 380.0 | 30.9 | 134.5 | 15.9 |
| 2 1 −5 | 2.7270 | 32.82 | 2 | 179.0 | 6.6 | 75.0 | 4.8 |
| 0 3 3 | 2.7247 | 32.84 | 2 | 182.6 | 6.9 | 75.8 | 4.9 |
| 0 3 −5 | 2.7231 | 32.86 | 2 | 177.2 | 6.5 | 74.3 | 4.7 |
| 2 1 3 | 2.7190 | 32.91 | 2 | 168.4 | 5.8 | 70.9 | 4.3 |
| 3 0 −4 | 2.6418 | 33.91 | 2 | 191.0 | 7.0 | 71.1 | 4.1 |
| −1 4 2 | 2.6412 | 33.91 | 2 | 189.9 | 7.0 | 68.2 | 3.7 |
| 1 −4 4 | 2.6369 | 33.97 | 2 | 188.5 | 6.8 | 68.4 | 3.8 |
| 3 0 2 | 2.6331 | 34.02 | 2 | 190.1 | 6.9 | 70.3 | 4.0 |
| 1 2 −6 | 2.5056 | 35.81 | 2 | 611.7 | 64.1 | 188.6 | 25.9 |
| 1 2 4 | 2.5025 | 35.86 | 2 | 611.7 | 63.9 | 189.3 | 26.0 |
| −1 1 6 | 2.4893 | 36.05 | 2 | 253.2 | 10.8 | 102.2 | 7.5 |
| 1 −1 6 | 2.4838 | 36.13 | 2 | 247.0 | 10.2 | 101.3 | 7.3 |
| −3 3 4 | 2.3629 | 38.05 | 2 | 279.4 | 11.7 | 83.1 | 4.5 |
| 3 −3 4 | 2.3536 | 38.21 | 2 | 286.1 | 12.2 | 84.5 | 4.6 |
| −2 5 1 | 2.3210 | 38.77 | 2 | 263.5 | 10.0 | 82.5 | 4.3 |
| −4 1 3 | 2.3203 | 38.78 | 2 | 263.4 | 10.0 | 82.5 | 4.3 |
| 2 −5 3 | 2.3176 | 38.83 | 2 | 275.2 | 10.9 | 88.1 | 4.9 |
| 4 −1 1 | 2.3149 | 38.87 | 2 | 281.8 | 11.3 | 91.4 | 5.2 |
| 4 −4 0 | 2.2258 | 40.50 | 2 | 234.6 | 7.2 | 22.5 | 0.3 |
| −2 5 2 | 2.2022 | 40.95 | 2 | 301.0 | 11.5 | 66.1 | 2.5 |
| −4 1 4 | 2.2020 | 40.95 | 2 | 299.6 | 11.4 | 66.1 | 2.5 |
| 2 −5 4 | 2.1978 | 41.03 | 2 | 302.6 | 11.6 | 68.1 | 2.6 |
| 4 −1 2 | 2.1951 | 41.09 | 2 | 298.0 | 11.2 | 67.7 | 2.6 |
| 2 1 −7 | 2.1461 | 42.07 | 2 | 222.7 | 5.9 | 64.1 | 2.2 |
| 0 3 5 | 2.1442 | 42.11 | 2 | 219.9 | 5.8 | 63.4 | 2.2 |
| 0 3 −7 | 2.1431 | 42.13 | 2 | 224.5 | 6.0 | 63.8 | 2.2 |
| 3 −3 5 | 2.1418 | 42.16 | 2 | 193.2 | 4.5 | 104.2 | 5.9 |
| 2 1 5 | 2.1403 | 42.19 | 2 | 228.5 | 6.2 | 66.4 | 2.4 |
| 2 4 −2 | 2.1142 | 42.74 | 2 | 929.5 | 100.0 | 434.7 | 100.0 |
| −4 1 5 | 2.0628 | 43.85 | 2 | 350.5 | 13.4 | 148.8 | 11.2 |
| −2 5 3 | 2.0626 | 43.86 | 2 | 352.0 | 13.5 | 146.4 | 10.8 |
| 2 −5 5 | 2.0578 | 43.97 | 2 | 349.0 | 13.2 | 145.2 | 10.6 |
| 4 −1 3 | 2.0552 | 44.02 | 2 | 344.6 | 12.9 | 144.2 | 10.5 |
| −4 4 3 | 2.0480 | 44.19 | 2 | 428.4 | 19.7 | 201.9 | 20.3 |
| 4 −4 3 | 2.0419 | 44.33 | 2 | 427.7 | 19.5 | 200.0 | 19.9 |
| −2 2 7 | 1.9897 | 45.55 | 2 | 437.9 | 19.2 | 147.3 | 10.3 |
| 2 −2 7 | 1.9832 | 45.71 | 2 | 440.4 | 19.3 | 150.6 | 10.7 |
| 3 0 −7 | 1.9817 | 45.75 | 2 | 280.6 | 7.8 | 19.0 | 0.2 |
| −1 4 5 | 1.9805 | 45.78 | 2 | 279.6 | 7.7 | 18.0 | 0.2 |
| 1 −4 7 | 1.9768 | 45.87 | 2 | 287.0 | 8.1 | 19.4 | 0.2 |
| 3 0 5 | 1.9743 | 45.93 | 2 | 286.1 | 8.1 | 18.0 | 0.2 |
| 3 −6 1 | 1.9703 | 46.03 | 2 | 397.9 | 15.5 | 44.2 | 0.9 |
| −5 2 1 | 1.9689 | 46.06 | 2 | 386.8 | 14.6 | 38.8 | 0.7 |
| 0 0 8 | 1.9422 | 46.73 | 2 | 386.3 | 14.1 | 18.0 | 0.1 |
| 4 −4 4 | 1.9278 | 47.10 | 2 | 94.2 | 0.8 | 112.0 | 5.6 |
| 2 1 −8 | 1.9214 | 47.27 | 2 | 363.3 | 12.2 | 205.3 | 18.7 |
| 0 3 6 | 1.9198 | 47.31 | 2 | 371.0 | 12.7 | 210.2 | 19.6 |
| 0 3 −8 | 1.9188 | 47.34 | 2 | 364.9 | 12.2 | 208.4 | 19.2 |
| 2 1 6 | 1.9165 | 47.40 | 2 | 359.4 | 11.8 | 203.0 | 18.2 |
| −3 6 1 | 1.9112 | 47.54 | 2 | 225.8 | 4.6 | 159.2 | 11.2 |
| −5 2 3 | 1.9105 | 47.56 | 2 | 219.3 | 4.4 | 152.9 | 10.3 |
| 3 −6 3 | 1.9084 | 47.61 | 2 | 219.5 | 4.4 | 159.8 | 11.2 |
| 5 −2 1 | 1.9066 | 47.66 | 2 | 211.4 | 4.0 | 154.2 | 10.4 |
| −1 1 8 | 1.8992 | 47.86 | 2 | 129.5 | 1.5 | 116.0 | 5.9 |
| −3 6 2 | 1.8434 | 49.40 | 2 | 212.7 | 3.8 | 123.3 | 6.3 |
| −5 2 4 | 1.8430 | 49.41 | 2 | 211.9 | 3.7 | 121.7 | 6.1 |
| 3 −6 4 | 1.8397 | 49.51 | 2 | 212.0 | 3.7 | 119.9 | 5.9 |
| 3 3 −6 | 1.8192 | 50.10 | 2 | 266.0 | 5.7 | 10.3 | 0.0 |
| 3 3 2 | 1.8159 | 50.20 | 2 | 273.3 | 6.0 | 2.5 | 0.0 |
| −4 4 5 | 1.8130 | 50.28 | 2 | 352.0 | 9.9 | 74.0 | 2.2 |
| 4 −4 5 | 1.8060 | 50.49 | 2 | 339.6 | 9.2 | 67.6 | 1.8 |
| −4 1 7 | 1.7750 | 51.44 | 2 | 44.7 | 0.2 | 121.2 | 5.7 |
| −2 5 5 | 1.7744 | 51.46 | 2 | 40.5 | 0.1 | 123.1 | 5.8 |
| 2 −5 7 | 1.7698 | 51.60 | 2 | 35.1 | 0.1 | 123.4 | 5.8 |
| 2 1 −9 | 1.7332 | 52.77 | 2 | 235.1 | 4.0 | 134.6 | 6.7 |
| 0 3 7 | 1.7318 | 52.82 | 2 | 227.5 | 3.7 | 129.0 | 6.1 |
| 0 3 −9 | 1.7310 | 52.85 | 2 | 232.8 | 3.9 | 132.5 | 6.5 |
| 2 1 7 | 1.7291 | 52.91 | 2 | 234.5 | 3.9 | 134.5 | 6.7 |
| 3 3 −7 | 1.7168 | 53.32 | 2 | 357.0 | 8.9 | 217.4 | 17.2 |
| 1 5 −7 | 1.7157 | 53.35 | 2 | 364.6 | 9.3 | 220.0 | 17.6 |
| 4 2 −6 | 1.7154 | 53.37 | 2 | 205.7 | 3.0 | 166.6 | 10.1 |
| 1 5 3 | 1.7152 | 53.37 | 2 | 360.4 | 9.1 | 217.8 | 17.2 |
| 0 6 2 | 1.7147 | 53.39 | 2 | 211.1 | 3.1 | 171.7 | 10.7 |
| 0 6 −6 | 1.7139 | 53.42 | 2 | 211.0 | 3.1 | 170.4 | 10.5 |
| 3 3 3 | 1.7133 | 53.44 | 2 | 358.8 | 9.0 | 216.9 | 17.1 |
| 1 −7 1 | 1.7124 | 53.47 | 2 | 38.5 | 0.1 | 131.4 | 6.2 |
| 1 −7 3 | 1.7119 | 53.48 | 2 | 36.0 | 0.1 | 133.3 | 6.4 |
| 4 2 2 | 1.7114 | 53.50 | 2 | 200.1 | 2.8 | 165.3 | 9.9 |
| −4 4 6 | 1.6914 | 54.18 | 2 | 209.1 | 3.0 | 142.6 | 7.2 |
| 4 −4 6 | 1.6846 | 54.42 | 2 | 197.9 | 2.6 | 134.1 | 6.3 |
| −4 7 1 | 1.6072 | 57.28 | 2 | 192.4 | 2.2 | 143.8 | 6.7 |
| −6 3 3 | 1.6066 | 57.30 | 2 | 197.4 | 2.3 | 145.1 | 6.8 |
| 4 −7 3 | 1.6050 | 57.36 | 2 | 185.9 | 2.1 | 139.9 | 6.3 |
| 6 −3 1 | 1.6038 | 57.41 | 2 | 185.6 | 2.0 | 139.4 | 6.3 |
| −3 6 5 | 1.5703 | 58.75 | 2 | 168.8 | 1.6 | 141.9 | 6.3 |
| 3 −6 7 | 1.5657 | 58.94 | 2 | 168.7 | 1.6 | 143.2 | 6.4 |
| 0 0 10 | 1.5538 | 59.44 | 2 | 50.8 | 0.1 | 187.8 | 10.8 |
| −5 5 5 | 1.5477 | 59.70 | 2 | 41.7 | 0.1 | 145.2 | 6.4 |
| 5 −5 5 | 1.5423 | 59.93 | 2 | 48.3 | 0.1 | 145.6 | 6.4 |
| −4 7 3 | 1.5139 | 61.17 | 2 | 371.4 | 7.1 | 116.7 | 4.0 |
| −6 3 5 | 1.5136 | 61.18 | 2 | 366.0 | 6.9 | 114.0 | 3.8 |
| 4 −7 5 | 1.5103 | 61.33 | 2 | 371.2 | 7.0 | 118.2 | 4.1 |
| 6 −3 3 | 1.5090 | 61.39 | 2 | 366.2 | 6.8 | 116.2 | 3.9 |
| −3 3 9 | 1.4949 | 62.03 | 2 | 391.7 | 7.6 | 259.1 | 19.3 |
| 3 −3 9 | 1.4896 | 62.28 | 2 | 386.0 | 7.4 | 258.4 | 19.1 |
| 6 −6 0 | 1.4839 | 62.55 | 2 | 171.8 | 1.4 | 181.6 | 9.4 |
| −2 8 1 | 1.4712 | 63.15 | 2 | 333.9 | 5.3 | 181.8 | 9.3 |
| 6 0 −5 | 1.4708 | 63.16 | 2 | 322.0 | 5.0 | 175.5 | 8.6 |
| 2 −8 5 | 1.4697 | 63.22 | 2 | 330.5 | 5.2 | 179.5 | 9.0 |
| 6 0 1 | 1.4678 | 63.31 | 2 | 320.4 | 4.9 | 171.7 | 8.2 |

### Limits

As a test, six supercells were drawn from the harmonic phonons' own distribution of displacements, with zero-point motion. This is the rms force that the harmonic constants miss in them, as a share of the whole, at the first of 100, 300 and 600 K where it passes 40%. A large share need not shift an element's mean frequency much.

| T (K) | All atoms of S891 | Cl | Ca | Rb | Sr | Cd |
| --- | --- | --- | --- | --- | --- | --- |
| 600 | 47% | 46% | 34% | 57% | 38% | 54% |

Texture, absorption, anomalous scattering and diffuse scattering are left out. Neutrons are strongly absorbed by natural Cd, and that absorption is left out. In S891 47% of the rms force at 600 K isn't harmonic, so its values at that temperature and above are rough. No separate long-range electric term is added to the phonons, so the splitting of longitudinal from transverse optical modes is missing at Γ and rough near it.
